# Simulated properties of Na3Li3In3Ga3Cu4C4, polymorph S1 (part 3 of 3)

The nominal charges in Na3Li3In3Ga3Cu4C4 are Na +1, Li +1, In +1, Ga +1, Cu +1 and C -4. A structure search gave the polymorphs and their orderings their names. “The learned potential” is the interatomic potential of that search. PET-MAD and PET-OMat are open learned potentials, and are named wherever they're used. Our DFT code, like VASP, is a plane-wave DFT code. These logs supplement a report on the compound, whose other calculations supply the inputs that aren't derived here.

S1, an ordered state, as partly relaxed in r²SCAN+rVV10 with no U, in fractional coordinates:
P1; a 6.302, b 9.293, c 17.653, α 92.2, β 97.0, γ 101.7
Na 0.509 0.526 0.616
Na 0.686 0.859 0.493
Na 0.099 0.329 0.223
Na 0.579 0.263 0.226
Na 0.999 0.535 0.507
Na 0.885 0.204 0.611
Na 0.347 0.195 0.499
Na 0.952 0.010 0.360
Na 0.252 0.888 0.608
Li 0.652 0.345 0.393
Li 0.146 0.998 0.182
Li 0.625 0.844 0.170
Li 0.458 0.012 0.387
Li 0.168 0.376 0.396
Li 0.292 0.700 0.400
Li 0.805 0.626 0.228
Li 0.792 0.655 0.384
Li 0.306 0.669 0.252
In 0.435 0.717 0.768
In 0.155 0.230 0.044
In 0.415 0.519 0.111
In 0.025 0.558 0.687
In 0.380 0.966 0.042
In 0.634 0.063 0.801
In 0.132 0.066 0.771
In 0.776 0.860 0.671
In 0.074 0.719 0.106
Ga 0.753 0.376 0.771
Ga 0.727 0.341 0.067
Ga 0.943 0.751 0.806
Ga 0.710 0.345 0.921
Ga 0.022 0.999 0.927
Ga 0.326 0.388 0.799
Ga 0.421 0.223 0.681
Ga 0.797 0.098 0.118
Ga 0.388 0.684 0.965
Cu 0.664 0.571 0.867
Cu 0.052 0.491 0.997
Cu 0.013 0.737 0.949
Cu 0.022 0.258 0.879
Cu 0.365 0.161 0.917
Cu 0.368 0.423 0.944
Cu 0.774 0.866 0.035
Cu 0.316 0.892 0.881
Cu 0.676 0.831 0.897
Cu 0.716 0.094 0.963
Cu 0.071 0.530 0.855
Cu 0.716 0.587 0.014
C 0.396 0.538 0.476
C 0.584 0.531 0.463
C 0.269 0.121 0.286
C 0.324 0.214 0.341
C 0.752 0.149 0.458
C 0.927 0.242 0.461
C 0.657 0.782 0.285
C 0.562 0.815 0.339
C 0.225 0.908 0.462
C 0.058 0.807 0.457
C 0.052 0.548 0.312
C 0.877 0.457 0.316
Na has 2 to 8 C at 2.50–3.18 Å; Li has 1 to 6 C at 2.08–2.52 Å; C–C contacts of 1.25–1.26 Å; Cu–Cu contacts of 2.43–2.51 Å; Ga–Cu contacts of 2.39–2.40 Å.
By those neighbours, the Na polyhedra share corners, edges and faces with one another and form sheets; the Li polyhedra share corners, edges and faces with one another and form sheets; no two In share an anion; no two Ga share an anion; no two Cu share an anion. All the bonds between cations and anions together form isolated groups and sheets.

A calculation below may use another cell or other axes, or relax the structure again.

## Valence photoemission of Na3Li3In3Ga3Cu4C4, polymorph S1

An X-ray ejects a valence electron from close to a nucleus, where its orbital is much as in the free atom. So the spectrum is the density of filled states, with each element's s, p, d and f parts weighted by that atomic shell's cross-section: I(E) = Σ (σ/s) × D(E), with s the share that is explained below. The weights fall at different rates as the photons harden, so two photon energies tell the orbitals apart.

The states are from r²SCAN, at a cutoff of 500 eV, on the structure that r²SCAN+rVV10 relaxed, and are repeated in LAK, a meta-GGA of another design, for an error bar. Their energies are Kohn–Sham levels, which put localised bands at too small a binding energy. Spin–orbit splitting, satellites, lifetimes and the angle of emission are left out. Spectra are broadened to 0.6 eV at half height.

A cross-section is for a whole electron, while D(E) counts only the part of each state that lies inside the atoms' spheres. So each cross-section is divided by the share of the free atom's orbital that lies inside the same sphere. That is rough where the share is small, as for a cation's empty outer shells.

Nothing bound by more than 34 eV is shown.

Polymorph S1 has the space group P1 and 60 atoms in its cell. Taken as metals: Na3Li3In3Ga3Cu4C4, Li4Ga3Cu, NaIn, GaCu3, C, Na3LiIn2, Li3In2.

For reference, Li4Ga3Cu, NaIn, GaCu3, C, Na3LiIn2 and Li3In2 are relaxed in the same way and put through the same calculation. They made up the lowest mixture of competing phases at 0 K in the learned potential of the structure search. DFT may favour another mixture, so a sample that split could hold other phases, with other spectra.

The cross-sections are calculated for free atoms in their ground configurations, in the Hartree–Fock–Slater model, without relativity. For each electron of a shell l they are σ = (4π²αω/3)[l R(l − 1)² + (l + 1) R(l + 1)²]/(2l + 1), with R the radial dipole integral to the continuum. Each orbital is given the cross-section of the element's outermost shell of that kind. Where the filled s or p shell beneath is in the valence too, states within 6 eV of that deep band's peak are given the deep shell's cross-section instead. A d or f part with no such shell in the valence is mostly the neighbours' tails, and gets no weight.

| Shell | Level in the free atom (eV) | Barns per electron at 1.5 keV | Barns per electron at 6 keV | Radius set for the sphere (Å) | Share inside it |
| --- | --- | --- | --- | --- | --- |
| Li 2s | -5.5 | 10.7 | 0.123 | 1.28 | 0.203 |
| Li 2p | -3.5 | 0.0302 | 0.0000921 | 1.28 | 0.132 |
| C 2s | -17.5 | 317 | 5.13 | 0.85 | 0.617 |
| C 2p | -9.0 | 10.3 | 0.0411 | 0.85 | 0.543 |
| Na 3s | -5.1 | 85.5 | 2.13 | 1.45 | 0.228 |
| Na 3p | -3.0 | 5.25 | 0.0344 | 1.45 | 0.0663 |
| Na 2p | -36.3 | 423 | 2.74 | 1.45 | 0.999 |
| Cu 4s | -6.9 | 288 | 15.4 | 1.32 | 0.382 |
| Cu 4p | -3.4 | 62.2 | 1.28 | 1.32 | 0.0978 |
| Cu 3d | -10.2 | 784 | 3.57 | 1.32 | 0.975 |
| Ga 4s | -11.4 | 585 | 32.7 | 1.22 | 0.576 |
| Ga 4p | -4.9 | 236 | 5.33 | 1.22 | 0.267 |
| Ga 3d | -27.8 | 1440 | 7.24 | 1.22 | 0.994 |
| In 5s | -10.2 | 504 | 34.4 | 1.42 | 0.597 |
| In 5p | -4.7 | 265 | 11.4 | 1.42 | 0.294 |
| In 4d | -26.2 | 3090 | 38.9 | 1.42 | 0.992 |

### Na3Li3In3Ga3Cu4C4, polymorph S1

In r²SCAN, on a 6×4×2 mesh, the Fermi level is at 4.2328 eV. The settings and the last cycles are below, and then, as a sample of VASP's projections, those of the highest filled band at the first k-point. The atoms are 9 Li, 12 C, 9 Na, 12 Cu, 9 Ga, 9 In, in that order.

```
ENCUT = 500
ISMEAR = 0
SIGMA = 0.1
METAGGA = R2SCAN
LORBIT = 1
RWIGS = 1.28 0.85 1.45 1.32 1.22 1.42

       N       E                     dE             d eps       ncg     rms          rms(c)
DAV:   4    -0.627682184407E+03   -0.15846E-03   -0.11186E-03 23250   0.319E-01    0.212E-01
DAV:   5    -0.627682239366E+03   -0.54958E-04   -0.25112E-04 20070   0.151E-01
   1 F= -.62768224E+03 E0= -.62765861E+03  d E =-.472546E-01

band   254 # energy    3.94875656 # occ.  1.99994122
ion      s     py     pz     px    dxy    dyz    dz2    dxz  x2-y2  fy3x2   fxyz   fyz2    fz3   fxz2   fzx2    fx3    tot
    1  0.000  0.000  0.000  0.000  0.000  0.000  0.000  0.000  0.000  0.000  0.000  0.000  0.000  0.000  0.000  0.000  0.000
    2  0.002  0.000  0.001  0.000  0.000  0.000  0.000  0.000  0.000  0.000  0.000  0.000  0.000  0.000  0.000  0.000  0.004
    3  0.002  0.000  0.000  0.000  0.000  0.000  0.000  0.000  0.001  0.000  0.000  0.000  0.000  0.000  0.000  0.000  0.003
    4  0.000  0.000  0.000  0.000  0.000  0.000  0.000  0.000  0.000  0.000  0.000  0.000  0.000  0.000  0.000  0.000  0.000
    5  0.000  0.000  0.000  0.000  0.000  0.000  0.000  0.000  0.000  0.000  0.000  0.000  0.000  0.000  0.000  0.000  0.000
    6  0.000  0.000  0.000  0.000  0.000  0.000  0.000  0.000  0.000  0.000  0.000  0.000  0.000  0.000  0.000  0.000  0.000
    7  0.000  0.000  0.000  0.000  0.000  0.000  0.000  0.000  0.000  0.000  0.000  0.000  0.000  0.000  0.000  0.000  0.002
    8  0.000  0.000  0.000  0.000  0.000  0.000  0.000  0.000  0.000  0.000  0.000  0.000  0.000  0.000  0.000  0.000  0.000
    9  0.000  0.000  0.000  0.001  0.000  0.000  0.000  0.000  0.000  0.000  0.000  0.000  0.000  0.000  0.000  0.000  0.001
   10  0.000  0.000  0.001  0.000  0.000  0.000  0.000  0.000  0.000  0.000  0.000  0.000  0.000  0.000  0.000  0.000  0.001
   11  0.000  0.000  0.001  0.000  0.000  0.000  0.000  0.000  0.000  0.000  0.000  0.000  0.000  0.000  0.000  0.000  0.001
   12  0.000  0.000  0.000  0.000  0.000  0.000  0.000  0.000  0.000  0.000  0.000  0.000  0.000  0.000  0.000  0.000  0.000
   13  0.000  0.000  0.000  0.000  0.000  0.000  0.000  0.000  0.000  0.000  0.000  0.000  0.000  0.000  0.000  0.000  0.000
   14  0.000  0.000  0.000  0.000  0.000  0.000  0.000  0.000  0.000  0.000  0.000  0.000  0.000  0.000  0.000  0.000  0.000
   15  0.000  0.000  0.000  0.000  0.000  0.000  0.000  0.000  0.000  0.000  0.000  0.000  0.000  0.000  0.000  0.000  0.000
   16  0.001  0.000  0.000  0.000  0.000  0.000  0.000  0.000  0.000  0.000  0.000  0.000  0.000  0.000  0.000  0.000  0.002
   17  0.000  0.000  0.000  0.001  0.000  0.000  0.000  0.000  0.000  0.000  0.000  0.000  0.000  0.000  0.000  0.000  0.001
   18  0.000  0.000  0.000  0.000  0.000  0.000  0.000  0.000  0.000  0.000  0.000  0.000  0.000  0.000  0.000  0.000  0.001
   19  0.000  0.000  0.000  0.000  0.000  0.000  0.000  0.000  0.000  0.000  0.000  0.000  0.000  0.000  0.000  0.000  0.000
   20  0.000  0.000  0.001  0.000  0.000  0.000  0.000  0.000  0.000  0.000  0.000  0.000  0.000  0.000  0.000  0.000  0.001
   21  0.000  0.000  0.000  0.000  0.000  0.000  0.000  0.000  0.000  0.000  0.000  0.000  0.000  0.000  0.000  0.000  0.001
   22  0.004  0.001  0.000  0.000  0.000  0.000  0.000  0.000  0.000  0.000  0.000  0.000  0.000  0.000  0.000  0.000  0.007
   23  0.000  0.000  0.000  0.000  0.000  0.000  0.000  0.000  0.000  0.000  0.000  0.000  0.000  0.000  0.000  0.000  0.001
   24  0.001  0.001  0.000  0.002  0.001  0.000  0.000  0.001  0.000  0.000  0.000  0.000  0.000  0.000  0.000  0.000  0.005
   25  0.003  0.001  0.000  0.004  0.000  0.000  0.000  0.001  0.000  0.000  0.000  0.000  0.000  0.000  0.000  0.000  0.009
   26  0.000  0.000  0.000  0.000  0.000  0.000  0.000  0.000  0.000  0.000  0.000  0.000  0.000  0.000  0.000  0.000  0.000
   27  0.000  0.000  0.000  0.000  0.000  0.000  0.000  0.000  0.000  0.000  0.000  0.000  0.000  0.000  0.000  0.000  0.001
   28  0.001  0.000  0.001  0.000  0.000  0.000  0.000  0.000  0.000  0.000  0.000  0.000  0.000  0.000  0.000  0.000  0.002
   29  0.000  0.000  0.000  0.000  0.000  0.000  0.000  0.000  0.000  0.000  0.000  0.000  0.000  0.000  0.000  0.000  0.000
   30  0.000  0.000  0.000  0.000  0.000  0.000  0.000  0.000  0.000  0.000  0.000  0.000  0.000  0.000  0.000  0.000  0.001
   31  0.002  0.000  0.000  0.001  0.000  0.005  0.001  0.000  0.005  0.000  0.000  0.000  0.000  0.000  0.000  0.000  0.014
   32  0.000  0.003  0.000  0.001  0.002  0.010  0.000  0.001  0.004  0.000  0.000  0.000  0.000  0.000  0.000  0.000  0.021
   33  0.000  0.001  0.000  0.001  0.003  0.000  0.000  0.000  0.000  0.000  0.000  0.000  0.000  0.000  0.000  0.000  0.006
   34  0.000  0.001  0.016  0.000  0.000  0.005  0.001  0.001  0.003  0.000  0.000  0.000  0.000  0.000  0.000  0.000  0.028
   35  0.001  0.002  0.008  0.002  0.000  0.000  0.003  0.022  0.000  0.000  0.000  0.000  0.000  0.000  0.000  0.000  0.038
   36  0.000  0.009  0.000  0.000  0.006  0.000  0.003  0.000  0.000  0.000  0.000  0.000  0.000  0.000  0.000  0.000  0.019
   37  0.003  0.012  0.002  0.000  0.005  0.000  0.000  0.002  0.001  0.000  0.000  0.000  0.000  0.000  0.000  0.000  0.025
   38  0.000  0.001  0.000  0.001  0.000  0.001  0.003  0.002  0.002  0.000  0.000  0.000  0.000  0.000  0.000  0.000  0.010
   39  0.003  0.000  0.000  0.000  0.000  0.010  0.001  0.000  0.005  0.000  0.000  0.000  0.000  0.000  0.000  0.000  0.020
   40  0.008  0.002  0.002  0.000  0.001  0.001  0.016  0.000  0.000  0.000  0.000  0.000  0.000  0.000  0.000  0.000  0.031
   41  0.002  0.000  0.001  0.001  0.000  0.004  0.000  0.003  0.001  0.000  0.000  0.000  0.000  0.000  0.000  0.000  0.012
   42  0.002  0.005  0.000  0.000  0.006  0.000  0.000  0.002  0.000  0.000  0.000  0.000  0.000  0.000  0.000  0.000  0.016
   43  0.000  0.000  0.000  0.001  0.000  0.000  0.000  0.000  0.000  0.000  0.000  0.000  0.000  0.000  0.000  0.000  0.002
   44  0.004  0.000  0.001  0.002  0.000  0.000  0.000  0.000  0.000  0.000  0.000  0.000  0.000  0.000  0.000  0.000  0.008
   45  0.001  0.001  0.000  0.000  0.000  0.000  0.000  0.000  0.000  0.000  0.000  0.000  0.000  0.000  0.000  0.000  0.002
   46  0.003  0.000  0.000  0.001  0.000  0.000  0.000  0.000  0.000  0.000  0.000  0.000  0.000  0.000  0.000  0.000  0.005
   47  0.001  0.000  0.005  0.001  0.000  0.001  0.000  0.001  0.001  0.000  0.000  0.000  0.000  0.000  0.000  0.000  0.010
   48  0.007  0.000  0.005  0.001  0.000  0.000  0.000  0.000  0.000  0.000  0.000  0.000  0.000  0.000  0.000  0.000  0.014
   49  0.002  0.000  0.008  0.001  0.000  0.000  0.000  0.000  0.000  0.000  0.000  0.000  0.000  0.000  0.000  0.000  0.012
   50  0.004  0.004  0.028  0.006  0.000  0.000  0.000  0.000  0.000  0.000  0.000  0.000  0.000  0.000  0.000  0.000  0.041
   51  0.000  0.007  0.002  0.003  0.000  0.000  0.000  0.000  0.000  0.000  0.000  0.000  0.000  0.000  0.000  0.000  0.012
   52  0.004  0.004  0.001  0.003  0.000  0.000  0.000  0.000  0.000  0.000  0.000  0.000  0.000  0.000  0.000  0.000  0.013
   53  0.001  0.000  0.027  0.000  0.001  0.000  0.001  0.000  0.000  0.000  0.000  0.000  0.000  0.000  0.000  0.000  0.030
   54  0.000  0.016  0.002  0.000  0.000  0.000  0.000  0.000  0.000  0.000  0.000  0.000  0.000  0.000  0.000  0.000  0.018
   55  0.003  0.002  0.000  0.002  0.000  0.000  0.000  0.000  0.000  0.000  0.000  0.000  0.000  0.000  0.000  0.000  0.008
   56  0.000  0.000  0.000  0.001  0.001  0.000  0.000  0.001  0.001  0.000  0.000  0.000  0.000  0.000  0.000  0.000  0.005
   57  0.003  0.005  0.006  0.000  0.000  0.000  0.000  0.000  0.000  0.000  0.000  0.000  0.000  0.000  0.000  0.000  0.015
   58  0.013  0.003  0.013  0.000  0.000  0.000  0.000  0.000  0.000  0.000  0.000  0.000  0.000  0.000  0.000  0.000  0.030
   59  0.000  0.016  0.004  0.001  0.000  0.000  0.000  0.000  0.000  0.000  0.000  0.000  0.000  0.000  0.000  0.000  0.022
   60  0.001  0.002  0.000  0.000  0.000  0.000  0.000  0.000  0.001  0.000  0.000  0.000  0.000  0.000  0.000  0.000  0.005
tot    0.081  0.103  0.139  0.042  0.029  0.040  0.034  0.040  0.027  0.000  0.001  0.000  0.001  0.000  0.001  0.000  0.539
```

In LAK, on a 6×4×2 mesh, the Fermi level is at 4.4951 eV. The settings and the last cycles are below, and then, as a sample of VASP's projections, those of the highest filled band at the first k-point. The atoms are 9 Li, 12 C, 9 Na, 12 Cu, 9 Ga, 9 In, in that order.

```
ENCUT = 500
ISMEAR = 0
SIGMA = 0.1
METAGGA = LAK
LORBIT = 1
RWIGS = 1.28 0.85 1.45 1.32 1.22 1.42

       N       E                     dE             d eps       ncg     rms          rms(c)
DAV:  14     0.359663176460E+03    0.50357E-03   -0.62046E-04 16960   0.189E-01    0.256E-01
DAV:  15     0.359663192730E+03    0.16269E-04   -0.41400E-04 15080   0.129E-01
   1 F= 0.35966319E+03 E0= 0.35968610E+03  d E =-.458214E-01

band   254 # energy    4.20328271 # occ.  1.99996324
ion      s     py     pz     px    dxy    dyz    dz2    dxz  x2-y2  fy3x2   fxyz   fyz2    fz3   fxz2   fzx2    fx3    tot
    1  0.000  0.000  0.000  0.000  0.000  0.000  0.000  0.000  0.000  0.000  0.000  0.000  0.000  0.000  0.000  0.000  0.000
    2  0.001  0.000  0.001  0.000  0.000  0.000  0.000  0.000  0.000  0.000  0.000  0.000  0.000  0.000  0.000  0.000  0.004
    3  0.002  0.000  0.000  0.000  0.000  0.000  0.000  0.000  0.001  0.000  0.000  0.000  0.000  0.000  0.000  0.000  0.003
    4  0.000  0.000  0.000  0.000  0.000  0.000  0.000  0.000  0.000  0.000  0.000  0.000  0.000  0.000  0.000  0.000  0.000
    5  0.000  0.000  0.000  0.000  0.000  0.000  0.000  0.000  0.000  0.000  0.000  0.000  0.000  0.000  0.000  0.000  0.000
    6  0.000  0.000  0.000  0.000  0.000  0.000  0.000  0.000  0.000  0.000  0.000  0.000  0.000  0.000  0.000  0.000  0.000
    7  0.000  0.000  0.001  0.000  0.000  0.000  0.000  0.000  0.000  0.000  0.000  0.000  0.000  0.000  0.000  0.000  0.002
    8  0.000  0.000  0.000  0.000  0.000  0.000  0.000  0.000  0.000  0.000  0.000  0.000  0.000  0.000  0.000  0.000  0.000
    9  0.000  0.000  0.001  0.000  0.000  0.000  0.000  0.000  0.000  0.000  0.000  0.000  0.000  0.000  0.000  0.000  0.002
   10  0.000  0.000  0.001  0.000  0.000  0.000  0.000  0.000  0.000  0.000  0.000  0.000  0.000  0.000  0.000  0.000  0.001
   11  0.000  0.000  0.001  0.000  0.000  0.000  0.000  0.000  0.000  0.000  0.000  0.000  0.000  0.000  0.000  0.000  0.001
   12  0.000  0.000  0.000  0.000  0.000  0.000  0.000  0.000  0.000  0.000  0.000  0.000  0.000  0.000  0.000  0.000  0.001
   13  0.000  0.000  0.000  0.000  0.000  0.000  0.000  0.000  0.000  0.000  0.000  0.000  0.000  0.000  0.000  0.000  0.000
   14  0.000  0.000  0.000  0.000  0.000  0.000  0.000  0.000  0.000  0.000  0.000  0.000  0.000  0.000  0.000  0.000  0.000
   15  0.000  0.000  0.000  0.000  0.000  0.000  0.000  0.000  0.000  0.000  0.000  0.000  0.000  0.000  0.000  0.000  0.001
   16  0.001  0.000  0.000  0.000  0.000  0.000  0.000  0.000  0.000  0.000  0.000  0.000  0.000  0.000  0.000  0.000  0.002
   17  0.000  0.000  0.000  0.001  0.000  0.000  0.000  0.000  0.000  0.000  0.000  0.000  0.000  0.000  0.000  0.000  0.001
   18  0.000  0.000  0.000  0.000  0.000  0.000  0.000  0.000  0.000  0.000  0.000  0.000  0.000  0.000  0.000  0.000  0.001
   19  0.000  0.000  0.000  0.000  0.000  0.000  0.000  0.000  0.000  0.000  0.000  0.000  0.000  0.000  0.000  0.000  0.000
   20  0.000  0.000  0.001  0.000  0.000  0.000  0.000  0.000  0.000  0.000  0.000  0.000  0.000  0.000  0.000  0.000  0.001
   21  0.000  0.000  0.000  0.000  0.000  0.000  0.000  0.000  0.000  0.000  0.000  0.000  0.000  0.000  0.000  0.000  0.001
   22  0.004  0.001  0.000  0.000  0.000  0.000  0.000  0.000  0.000  0.000  0.000  0.000  0.000  0.000  0.000  0.000  0.007
   23  0.000  0.000  0.000  0.000  0.000  0.000  0.000  0.000  0.000  0.000  0.000  0.000  0.000  0.000  0.000  0.000  0.001
   24  0.001  0.001  0.000  0.002  0.001  0.000  0.000  0.001  0.000  0.000  0.000  0.000  0.000  0.000  0.000  0.000  0.006
   25  0.003  0.001  0.000  0.004  0.000  0.000  0.000  0.001  0.000  0.000  0.000  0.000  0.000  0.000  0.000  0.000  0.009
   26  0.000  0.000  0.000  0.000  0.000  0.000  0.000  0.000  0.000  0.000  0.000  0.000  0.000  0.000  0.000  0.000  0.000
   27  0.000  0.000  0.000  0.000  0.000  0.000  0.000  0.000  0.000  0.000  0.000  0.000  0.000  0.000  0.000  0.000  0.001
   28  0.001  0.000  0.001  0.000  0.000  0.000  0.000  0.000  0.000  0.000  0.000  0.000  0.000  0.000  0.000  0.000  0.003
   29  0.000  0.000  0.000  0.000  0.000  0.000  0.000  0.000  0.000  0.000  0.000  0.000  0.000  0.000  0.000  0.000  0.000
   30  0.000  0.000  0.000  0.000  0.000  0.000  0.000  0.000  0.000  0.000  0.000  0.000  0.000  0.000  0.000  0.000  0.001
   31  0.002  0.000  0.000  0.001  0.000  0.005  0.001  0.000  0.004  0.000  0.000  0.000  0.000  0.000  0.000  0.000  0.013
   32  0.000  0.004  0.000  0.001  0.001  0.009  0.000  0.001  0.003  0.000  0.000  0.000  0.000  0.000  0.000  0.000  0.019
   33  0.000  0.001  0.000  0.001  0.004  0.000  0.000  0.001  0.000  0.000  0.000  0.000  0.000  0.000  0.000  0.000  0.006
   34  0.000  0.001  0.015  0.000  0.000  0.005  0.001  0.001  0.003  0.000  0.000  0.000  0.000  0.000  0.000  0.000  0.026
   35  0.001  0.001  0.008  0.002  0.000  0.000  0.003  0.023  0.000  0.000  0.000  0.000  0.000  0.000  0.000  0.000  0.039
   36  0.000  0.007  0.000  0.000  0.006  0.000  0.004  0.000  0.000  0.000  0.000  0.000  0.000  0.000  0.000  0.000  0.018
   37  0.003  0.012  0.002  0.000  0.006  0.000  0.000  0.002  0.001  0.000  0.000  0.000  0.000  0.000  0.000  0.000  0.026
   38  0.000  0.001  0.000  0.001  0.000  0.001  0.003  0.001  0.002  0.000  0.000  0.000  0.000  0.000  0.000  0.000  0.010
   39  0.002  0.000  0.000  0.000  0.000  0.013  0.001  0.000  0.004  0.000  0.000  0.000  0.000  0.000  0.000  0.000  0.021
   40  0.007  0.001  0.003  0.000  0.001  0.002  0.016  0.000  0.000  0.000  0.000  0.000  0.000  0.000  0.000  0.000  0.031
   41  0.001  0.000  0.001  0.001  0.001  0.005  0.000  0.004  0.001  0.000  0.000  0.000  0.000  0.000  0.000  0.000  0.013
   42  0.002  0.004  0.000  0.000  0.007  0.001  0.000  0.002  0.000  0.000  0.000  0.000  0.000  0.000  0.000  0.000  0.017
   43  0.000  0.000  0.000  0.001  0.001  0.000  0.000  0.000  0.000  0.000  0.000  0.000  0.000  0.000  0.000  0.000  0.003
   44  0.004  0.000  0.001  0.003  0.000  0.000  0.000  0.000  0.000  0.000  0.000  0.000  0.000  0.000  0.000  0.000  0.009
   45  0.001  0.000  0.000  0.000  0.000  0.000  0.000  0.000  0.000  0.000  0.000  0.000  0.000  0.000  0.000  0.000  0.003
   46  0.003  0.000  0.000  0.001  0.000  0.000  0.000  0.000  0.000  0.000  0.000  0.000  0.000  0.000  0.000  0.000  0.005
   47  0.001  0.000  0.005  0.001  0.000  0.001  0.000  0.001  0.000  0.000  0.000  0.000  0.000  0.000  0.000  0.000  0.009
   48  0.008  0.000  0.005  0.001  0.000  0.000  0.000  0.000  0.000  0.000  0.000  0.000  0.000  0.000  0.000  0.000  0.015
   49  0.001  0.001  0.009  0.000  0.000  0.000  0.000  0.000  0.000  0.000  0.000  0.000  0.000  0.000  0.000  0.000  0.012
   50  0.004  0.004  0.029  0.005  0.000  0.000  0.000  0.000  0.000  0.000  0.000  0.000  0.000  0.000  0.000  0.000  0.041
   51  0.000  0.006  0.002  0.003  0.000  0.000  0.000  0.000  0.000  0.000  0.000  0.000  0.000  0.000  0.000  0.000  0.012
   52  0.006  0.004  0.001  0.003  0.000  0.000  0.000  0.000  0.000  0.000  0.000  0.000  0.000  0.000  0.000  0.000  0.015
   53  0.001  0.000  0.023  0.000  0.001  0.000  0.001  0.000  0.000  0.000  0.000  0.000  0.000  0.000  0.000  0.000  0.027
   54  0.000  0.015  0.002  0.000  0.000  0.000  0.000  0.000  0.000  0.000  0.000  0.000  0.000  0.000  0.000  0.000  0.018
   55  0.004  0.002  0.000  0.002  0.000  0.000  0.000  0.000  0.000  0.000  0.000  0.000  0.000  0.000  0.000  0.000  0.008
   56  0.000  0.000  0.000  0.001  0.001  0.000  0.000  0.001  0.001  0.000  0.000  0.000  0.000  0.000  0.000  0.000  0.005
   57  0.005  0.006  0.006  0.000  0.000  0.000  0.000  0.000  0.000  0.000  0.000  0.000  0.000  0.000  0.000  0.000  0.017
   58  0.015  0.003  0.011  0.000  0.000  0.000  0.000  0.000  0.000  0.000  0.000  0.000  0.000  0.000  0.000  0.000  0.030
   59  0.000  0.015  0.005  0.001  0.000  0.000  0.000  0.000  0.000  0.000  0.000  0.000  0.000  0.000  0.000  0.000  0.021
   60  0.001  0.002  0.000  0.000  0.000  0.000  0.000  0.000  0.001  0.000  0.000  0.000  0.000  0.000  0.000  0.000  0.005
tot    0.087  0.096  0.136  0.039  0.033  0.042  0.035  0.040  0.025  0.000  0.001  0.000  0.001  0.000  0.001  0.000  0.538
```

The filled states of r²SCAN, per eV and atom, summed from VASP's projections with a Gaussian of standard deviation 0.15 eV, and the two spectra in barns per eV and atom, are below. Rows with next to no filled states are left out.

| Binding energy (eV) | Li s | Li p | C s | C p | Na s | Na p | Cu s | Cu p | Cu d | Ga s | Ga p | Ga d | In s | In p | In d | At 1.5 keV | At 6 keV |
| --- | --- | --- | --- | --- | --- | --- | --- | --- | --- | --- | --- | --- | --- | --- | --- | --- | --- |
| -0.4 | 0.000 | 0.000 | 0.000 | 0.000 | 0.000 | 0.000 | 0.000 | 0.000 | 0.000 | 0.000 | 0.000 | 0.000 | 0.000 | 0.000 | 0.000 | 4.86 | 0.127 |
| -0.2 | 0.000 | 0.000 | 0.000 | 0.000 | 0.000 | 0.000 | 0.000 | 0.001 | 0.003 | 0.000 | 0.001 | 0.000 | 0.001 | 0.002 | 0.000 | 17 | 0.443 |
| 0.0 | 0.000 | 0.001 | 0.000 | 0.001 | 0.001 | 0.001 | 0.002 | 0.007 | 0.012 | 0.002 | 0.007 | 0.001 | 0.002 | 0.009 | 0.001 | 38.2 | 0.988 |
| 0.2 | 0.000 | 0.001 | 0.000 | 0.001 | 0.001 | 0.001 | 0.003 | 0.012 | 0.023 | 0.003 | 0.012 | 0.001 | 0.004 | 0.016 | 0.002 | 60.1 | 1.55 |
| 0.4 | 0.000 | 0.002 | 0.000 | 0.001 | 0.001 | 0.001 | 0.004 | 0.012 | 0.027 | 0.004 | 0.014 | 0.001 | 0.005 | 0.018 | 0.002 | 75.9 | 1.94 |
| 0.6 | 0.000 | 0.002 | 0.000 | 0.001 | 0.001 | 0.001 | 0.004 | 0.014 | 0.032 | 0.004 | 0.015 | 0.001 | 0.005 | 0.020 | 0.002 | 88.7 | 2.23 |
| 0.8 | 0.001 | 0.002 | 0.000 | 0.001 | 0.001 | 0.002 | 0.005 | 0.017 | 0.043 | 0.005 | 0.018 | 0.001 | 0.006 | 0.023 | 0.002 | 101 | 2.46 |
| 1.0 | 0.001 | 0.002 | 0.000 | 0.002 | 0.001 | 0.002 | 0.006 | 0.018 | 0.048 | 0.004 | 0.018 | 0.001 | 0.006 | 0.024 | 0.002 | 111 | 2.64 |
| 1.2 | 0.001 | 0.002 | 0.000 | 0.002 | 0.001 | 0.002 | 0.006 | 0.018 | 0.055 | 0.005 | 0.018 | 0.001 | 0.007 | 0.024 | 0.002 | 121 | 2.83 |
| 1.4 | 0.001 | 0.002 | 0.000 | 0.003 | 0.002 | 0.002 | 0.008 | 0.018 | 0.071 | 0.006 | 0.020 | 0.001 | 0.009 | 0.025 | 0.002 | 133 | 3 |
| 1.6 | 0.001 | 0.002 | 0.000 | 0.003 | 0.002 | 0.002 | 0.008 | 0.017 | 0.084 | 0.007 | 0.020 | 0.001 | 0.008 | 0.023 | 0.002 | 142 | 3.02 |
| 1.8 | 0.000 | 0.002 | 0.000 | 0.003 | 0.001 | 0.002 | 0.008 | 0.014 | 0.094 | 0.007 | 0.016 | 0.001 | 0.008 | 0.020 | 0.002 | 152 | 2.94 |
| 2.0 | 0.000 | 0.001 | 0.000 | 0.003 | 0.001 | 0.001 | 0.008 | 0.011 | 0.120 | 0.007 | 0.014 | 0.001 | 0.009 | 0.017 | 0.001 | 176 | 2.92 |
| 2.2 | 0.000 | 0.001 | 0.000 | 0.005 | 0.001 | 0.001 | 0.008 | 0.010 | 0.182 | 0.007 | 0.012 | 0.001 | 0.010 | 0.014 | 0.001 | 239 | 3.09 |
| 2.4 | 0.000 | 0.003 | 0.001 | 0.024 | 0.001 | 0.002 | 0.007 | 0.008 | 0.331 | 0.006 | 0.010 | 0.001 | 0.011 | 0.013 | 0.001 | 359 | 3.56 |
| 2.6 | 0.001 | 0.004 | 0.002 | 0.053 | 0.001 | 0.002 | 0.006 | 0.009 | 0.598 | 0.006 | 0.009 | 0.001 | 0.012 | 0.013 | 0.001 | 523 | 4.25 |
| 2.8 | 0.001 | 0.006 | 0.002 | 0.073 | 0.002 | 0.003 | 0.005 | 0.009 | 0.830 | 0.006 | 0.009 | 0.002 | 0.010 | 0.011 | 0.001 | 673 | 4.87 |
| 3.0 | 0.002 | 0.010 | 0.003 | 0.103 | 0.002 | 0.003 | 0.005 | 0.010 | 0.931 | 0.005 | 0.011 | 0.002 | 0.010 | 0.012 | 0.002 | 752 | 5.22 |
| 3.2 | 0.003 | 0.013 | 0.003 | 0.131 | 0.002 | 0.004 | 0.005 | 0.011 | 0.893 | 0.005 | 0.012 | 0.002 | 0.010 | 0.014 | 0.002 | 746 | 5.21 |
| 3.4 | 0.004 | 0.013 | 0.004 | 0.140 | 0.002 | 0.005 | 0.005 | 0.013 | 0.763 | 0.005 | 0.012 | 0.002 | 0.009 | 0.014 | 0.002 | 691 | 4.94 |
| 3.6 | 0.003 | 0.012 | 0.003 | 0.139 | 0.004 | 0.005 | 0.005 | 0.015 | 0.693 | 0.004 | 0.011 | 0.002 | 0.008 | 0.014 | 0.002 | 638 | 4.65 |
| 3.8 | 0.003 | 0.011 | 0.003 | 0.134 | 0.004 | 0.005 | 0.005 | 0.015 | 0.674 | 0.004 | 0.012 | 0.002 | 0.008 | 0.012 | 0.002 | 606 | 4.48 |
| 4.0 | 0.004 | 0.010 | 0.004 | 0.115 | 0.004 | 0.005 | 0.006 | 0.016 | 0.675 | 0.004 | 0.013 | 0.002 | 0.008 | 0.011 | 0.002 | 571 | 4.35 |
| 4.2 | 0.006 | 0.010 | 0.003 | 0.100 | 0.004 | 0.004 | 0.009 | 0.014 | 0.565 | 0.005 | 0.013 | 0.002 | 0.009 | 0.009 | 0.002 | 501 | 4.15 |
| 4.4 | 0.007 | 0.008 | 0.003 | 0.088 | 0.005 | 0.003 | 0.012 | 0.012 | 0.412 | 0.006 | 0.012 | 0.002 | 0.012 | 0.008 | 0.002 | 409 | 3.95 |
| 4.6 | 0.007 | 0.008 | 0.003 | 0.083 | 0.006 | 0.002 | 0.015 | 0.011 | 0.309 | 0.007 | 0.012 | 0.002 | 0.015 | 0.008 | 0.002 | 321 | 3.79 |
| 4.8 | 0.008 | 0.008 | 0.003 | 0.076 | 0.005 | 0.002 | 0.017 | 0.010 | 0.208 | 0.008 | 0.011 | 0.002 | 0.017 | 0.007 | 0.002 | 247 | 3.63 |
| 5.0 | 0.006 | 0.005 | 0.002 | 0.043 | 0.003 | 0.001 | 0.017 | 0.010 | 0.138 | 0.009 | 0.010 | 0.001 | 0.018 | 0.006 | 0.001 | 191 | 3.5 |
| 5.2 | 0.002 | 0.002 | 0.001 | 0.011 | 0.001 | 0.001 | 0.016 | 0.010 | 0.099 | 0.011 | 0.010 | 0.001 | 0.020 | 0.006 | 0.001 | 154 | 3.43 |
| 5.4 | 0.001 | 0.001 | 0.007 | 0.005 | 0.001 | 0.001 | 0.015 | 0.010 | 0.073 | 0.014 | 0.009 | 0.001 | 0.020 | 0.006 | 0.001 | 132 | 3.41 |
| 5.6 | 0.001 | 0.003 | 0.027 | 0.011 | 0.001 | 0.001 | 0.013 | 0.008 | 0.049 | 0.015 | 0.008 | 0.001 | 0.019 | 0.005 | 0.001 | 117 | 3.33 |
| 5.8 | 0.002 | 0.004 | 0.039 | 0.016 | 0.001 | 0.002 | 0.010 | 0.007 | 0.034 | 0.014 | 0.007 | 0.001 | 0.019 | 0.005 | 0.001 | 105 | 3.17 |
| 6.0 | 0.003 | 0.004 | 0.036 | 0.015 | 0.001 | 0.002 | 0.009 | 0.006 | 0.024 | 0.012 | 0.006 | 0.001 | 0.017 | 0.004 | 0.001 | 95.9 | 3.06 |
| 6.2 | 0.004 | 0.004 | 0.038 | 0.016 | 0.002 | 0.002 | 0.010 | 0.006 | 0.021 | 0.013 | 0.006 | 0.001 | 0.020 | 0.004 | 0.001 | 94.7 | 3.16 |
| 6.4 | 0.006 | 0.007 | 0.049 | 0.019 | 0.002 | 0.002 | 0.011 | 0.007 | 0.019 | 0.015 | 0.006 | 0.001 | 0.024 | 0.004 | 0.001 | 96.7 | 3.33 |
| 6.6 | 0.007 | 0.008 | 0.056 | 0.021 | 0.002 | 0.002 | 0.010 | 0.006 | 0.014 | 0.014 | 0.005 | 0.001 | 0.022 | 0.003 | 0.001 | 93.4 | 3.3 |
| 6.8 | 0.006 | 0.007 | 0.044 | 0.016 | 0.002 | 0.001 | 0.009 | 0.006 | 0.010 | 0.013 | 0.004 | 0.001 | 0.021 | 0.003 | 0.001 | 84.5 | 3.17 |
| 7.0 | 0.002 | 0.002 | 0.012 | 0.005 | 0.001 | 0.000 | 0.010 | 0.007 | 0.010 | 0.017 | 0.005 | 0.001 | 0.022 | 0.003 | 0.001 | 75.1 | 3.08 |
| 7.2 | 0.001 | 0.000 | 0.001 | 0.001 | 0.000 | 0.000 | 0.011 | 0.007 | 0.009 | 0.019 | 0.004 | 0.001 | 0.021 | 0.003 | 0.001 | 66 | 2.91 |
| 7.4 | 0.000 | 0.000 | 0.000 | 0.000 | 0.000 | 0.000 | 0.010 | 0.005 | 0.006 | 0.015 | 0.003 | 0.000 | 0.016 | 0.003 | 0.001 | 57.1 | 2.63 |
| 7.6 | 0.000 | 0.000 | 0.000 | 0.000 | 0.000 | 0.000 | 0.009 | 0.004 | 0.004 | 0.013 | 0.003 | 0.000 | 0.015 | 0.002 | 0.001 | 51.8 | 2.44 |
| 7.8 | 0.000 | 0.000 | 0.000 | 0.000 | 0.000 | 0.000 | 0.009 | 0.005 | 0.005 | 0.019 | 0.003 | 0.001 | 0.014 | 0.003 | 0.001 | 50.6 | 2.42 |
| 8.0 | 0.000 | 0.000 | 0.000 | 0.000 | 0.000 | 0.000 | 0.009 | 0.004 | 0.004 | 0.020 | 0.003 | 0.000 | 0.013 | 0.002 | 0.001 | 48 | 2.31 |
| 8.2 | 0.000 | 0.000 | 0.000 | 0.000 | 0.000 | 0.000 | 0.008 | 0.004 | 0.003 | 0.015 | 0.002 | 0.000 | 0.010 | 0.002 | 0.001 | 42.5 | 2.06 |
| 8.4 | 0.000 | 0.000 | 0.000 | 0.000 | 0.000 | 0.000 | 0.006 | 0.004 | 0.002 | 0.014 | 0.002 | 0.000 | 0.009 | 0.002 | 0.001 | 38.1 | 1.87 |
| 8.6 | 0.000 | 0.000 | 0.000 | 0.000 | 0.000 | 0.000 | 0.006 | 0.004 | 0.002 | 0.015 | 0.002 | 0.000 | 0.010 | 0.002 | 0.001 | 36.4 | 1.8 |
| 8.8 | 0.000 | 0.000 | 0.000 | 0.000 | 0.000 | 0.000 | 0.007 | 0.003 | 0.002 | 0.015 | 0.002 | 0.000 | 0.009 | 0.002 | 0.000 | 35.7 | 1.79 |
| 9.0 | 0.000 | 0.000 | 0.000 | 0.000 | 0.000 | 0.000 | 0.008 | 0.003 | 0.001 | 0.015 | 0.001 | 0.000 | 0.008 | 0.001 | 0.000 | 34.7 | 1.76 |
| 9.2 | 0.000 | 0.000 | 0.000 | 0.000 | 0.000 | 0.000 | 0.006 | 0.003 | 0.001 | 0.013 | 0.001 | 0.000 | 0.007 | 0.001 | 0.000 | 34 | 1.74 |
| 9.4 | 0.000 | 0.000 | 0.000 | 0.000 | 0.000 | 0.000 | 0.008 | 0.003 | 0.001 | 0.017 | 0.001 | 0.000 | 0.009 | 0.001 | 0.000 | 34.5 | 1.78 |
| 9.6 | 0.000 | 0.000 | 0.000 | 0.000 | 0.000 | 0.000 | 0.008 | 0.003 | 0.001 | 0.017 | 0.001 | 0.000 | 0.008 | 0.001 | 0.000 | 32.8 | 1.7 |
| 9.8 | 0.000 | 0.000 | 0.000 | 0.000 | 0.000 | 0.000 | 0.006 | 0.002 | 0.001 | 0.012 | 0.001 | 0.000 | 0.005 | 0.001 | 0.000 | 28.5 | 1.48 |
| 10.0 | 0.000 | 0.000 | 0.000 | 0.000 | 0.000 | 0.000 | 0.008 | 0.002 | 0.000 | 0.012 | 0.001 | 0.000 | 0.004 | 0.001 | 0.000 | 25 | 1.29 |
| 10.2 | 0.000 | 0.000 | 0.000 | 0.000 | 0.000 | 0.000 | 0.008 | 0.002 | 0.000 | 0.011 | 0.001 | 0.000 | 0.003 | 0.001 | 0.000 | 22.4 | 1.16 |
| 10.4 | 0.000 | 0.000 | 0.000 | 0.000 | 0.000 | 0.000 | 0.007 | 0.001 | 0.000 | 0.008 | 0.000 | 0.000 | 0.003 | 0.000 | 0.000 | 20.1 | 1.06 |
| 10.6 | 0.000 | 0.000 | 0.000 | 0.000 | 0.000 | 0.000 | 0.008 | 0.001 | 0.000 | 0.009 | 0.000 | 0.000 | 0.003 | 0.000 | 0.000 | 19.2 | 1.02 |
| 10.8 | 0.000 | 0.000 | 0.000 | 0.000 | 0.000 | 0.000 | 0.008 | 0.001 | 0.000 | 0.009 | 0.000 | 0.000 | 0.003 | 0.000 | 0.000 | 18 | 0.973 |
| 11.0 | 0.000 | 0.000 | 0.000 | 0.000 | 0.000 | 0.000 | 0.007 | 0.000 | 0.000 | 0.007 | 0.000 | 0.000 | 0.003 | 0.000 | 0.000 | 14.6 | 0.797 |
| 11.2 | 0.000 | 0.000 | 0.000 | 0.000 | 0.000 | 0.000 | 0.004 | 0.000 | 0.000 | 0.004 | 0.000 | 0.000 | 0.002 | 0.000 | 0.000 | 9.09 | 0.499 |
| 11.4 | 0.000 | 0.000 | 0.000 | 0.000 | 0.000 | 0.000 | 0.001 | 0.000 | 0.000 | 0.001 | 0.000 | 0.000 | 0.000 | 0.000 | 0.000 | 3.82 | 0.21 |
| 14.4 | 0.000 | 0.000 | 0.000 | 0.000 | 0.000 | 0.000 | 0.000 | 0.000 | 0.000 | 0.000 | 0.000 | 0.002 | 0.000 | 0.000 | 0.014 | 616 | 7.13 |
| 14.6 | 0.000 | 0.000 | 0.002 | 0.001 | 0.000 | 0.000 | 0.000 | 0.000 | 0.000 | 0.000 | 0.000 | 0.078 | 0.000 | 0.000 | 0.294 | 2180 | 24.9 |
| 14.8 | 0.000 | 0.000 | 0.039 | 0.011 | 0.000 | 0.000 | 0.000 | 0.000 | 0.000 | 0.000 | 0.000 | 0.545 | 0.000 | 0.000 | 1.382 | 4750 | 53.4 |
| 15.0 | 0.001 | 0.002 | 0.142 | 0.041 | 0.000 | 0.001 | 0.001 | 0.001 | 0.001 | 0.001 | 0.000 | 1.072 | 0.000 | 0.000 | 2.104 | 6950 | 75.6 |
| 15.2 | 0.001 | 0.001 | 0.112 | 0.033 | 0.000 | 0.001 | 0.001 | 0.001 | 0.001 | 0.001 | 0.000 | 1.744 | 0.000 | 0.000 | 1.900 | 7450 | 76.5 |
| 15.4 | 0.001 | 0.001 | 0.088 | 0.025 | 0.000 | 0.001 | 0.002 | 0.002 | 0.002 | 0.001 | 0.000 | 2.383 | 0.001 | 0.000 | 1.137 | 6050 | 57.6 |
| 15.6 | 0.001 | 0.002 | 0.098 | 0.028 | 0.000 | 0.001 | 0.001 | 0.001 | 0.001 | 0.000 | 0.000 | 1.264 | 0.000 | 0.000 | 0.361 | 3530 | 31.3 |
| 15.8 | 0.001 | 0.001 | 0.070 | 0.020 | 0.000 | 0.000 | 0.000 | 0.000 | 0.000 | 0.000 | 0.000 | 0.218 | 0.000 | 0.000 | 0.047 | 1390 | 11.7 |
| 16.0 | 0.000 | 0.000 | 0.020 | 0.006 | 0.000 | 0.000 | 0.000 | 0.000 | 0.000 | 0.000 | 0.000 | 0.010 | 0.000 | 0.000 | 0.002 | 350 | 2.89 |
| 16.2 | 0.000 | 0.000 | 0.001 | 0.000 | 0.000 | 0.000 | 0.000 | 0.000 | 0.000 | 0.000 | 0.000 | 0.000 | 0.000 | 0.000 | 0.000 | 54.9 | 0.463 |
| 24.8 | 0.000 | 0.000 | 0.000 | 0.000 | 0.000 | 0.007 | 0.000 | 0.000 | 0.000 | 0.000 | 0.000 | 0.000 | 0.000 | 0.000 | 0.000 | 30.4 | 0.197 |
| 25.0 | 0.000 | 0.000 | 0.000 | 0.000 | 0.000 | 0.130 | 0.000 | 0.000 | 0.000 | 0.000 | 0.000 | 0.000 | 0.000 | 0.000 | 0.000 | 106 | 0.683 |
| 25.2 | 0.000 | 0.000 | 0.000 | 0.000 | 0.000 | 0.541 | 0.000 | 0.000 | 0.000 | 0.000 | 0.000 | 0.000 | 0.000 | 0.000 | 0.000 | 243 | 1.57 |
| 25.4 | 0.000 | 0.000 | 0.000 | 0.000 | 0.000 | 0.982 | 0.000 | 0.000 | 0.000 | 0.000 | 0.000 | 0.000 | 0.000 | 0.000 | 0.000 | 402 | 2.6 |
| 25.6 | 0.000 | 0.000 | 0.000 | 0.000 | 0.000 | 1.526 | 0.000 | 0.000 | 0.000 | 0.000 | 0.000 | 0.000 | 0.000 | 0.000 | 0.000 | 475 | 3.08 |
| 25.8 | 0.000 | 0.000 | 0.000 | 0.000 | 0.000 | 1.022 | 0.000 | 0.000 | 0.000 | 0.000 | 0.000 | 0.000 | 0.000 | 0.000 | 0.000 | 374 | 2.42 |
| 26.0 | 0.000 | 0.000 | 0.000 | 0.000 | 0.000 | 0.227 | 0.000 | 0.000 | 0.000 | 0.000 | 0.000 | 0.000 | 0.000 | 0.000 | 0.000 | 184 | 1.19 |
| 26.2 | 0.000 | 0.000 | 0.000 | 0.000 | 0.000 | 0.013 | 0.000 | 0.000 | 0.000 | 0.000 | 0.000 | 0.000 | 0.000 | 0.000 | 0.000 | 54.6 | 0.354 |

The peaks at 1.5 keV are below. A peak's place in LAK is the energy that has the same share of the electrons above it.

| Phase | Binding energy (eV) | In LAK (eV) | Height (b/eV per atom) | Made of |
| --- | --- | --- | --- | --- |
| S1 | 3.1 ± <0.1 | 3.1 | 759 | Cu d 92% |
| S1 | 15.2 ± 0.2 | 15.4 | 7450 | In d 68%, Ga d 31% |
| S1 | 25.6 ± 0.3 | 25.9 | 475 | Na p 100% |

### Li4Ga3Cu, a competing phase

In r²SCAN, on a 9×9×6 mesh, the Fermi level is at 4.8801 eV. The settings and the last cycles are below, and then, as a sample of VASP's projections, those of the highest filled band at the first k-point. The atoms are 4 Li, 1 Cu, 3 Ga, in that order.

```
ENCUT = 500
ISMEAR = 0
SIGMA = 0.1
METAGGA = R2SCAN
LORBIT = 1
RWIGS = 1.28 1.32 1.22

       N       E                     dE             d eps       ncg     rms          rms(c)
DAV:  12    -0.645185952642E+02   -0.25498E-04   -0.17958E-06  3689   0.158E-02    0.236E-02
DAV:  13    -0.645185938378E+02    0.14265E-05   -0.93205E-07  3371   0.101E-02
   1 F= -.64518594E+02 E0= -.64512834E+02  d E =-.115203E-01

band    29 # energy    2.84340206 # occ.  2.00000000
ion      s     py     pz     px    dxy    dyz    dz2    dxz  x2-y2  fy3x2   fxyz   fyz2    fz3   fxz2   fzx2    fx3    tot
    1  0.000  0.020  0.000  0.024  0.000  0.000  0.000  0.000  0.000  0.000  0.000  0.000  0.000  0.000  0.000  0.000  0.044
    2  0.000  0.020  0.000  0.023  0.000  0.000  0.000  0.000  0.000  0.000  0.000  0.000  0.000  0.000  0.000  0.000  0.043
    3  0.000  0.021  0.000  0.025  0.000  0.000  0.000  0.000  0.000  0.000  0.000  0.000  0.000  0.000  0.000  0.000  0.047
    4  0.000  0.019  0.000  0.023  0.000  0.000  0.000  0.000  0.000  0.000  0.000  0.000  0.000  0.000  0.000  0.000  0.043
    5  0.000  0.020  0.000  0.024  0.000  0.004  0.000  0.005  0.000  0.000  0.000  0.000  0.000  0.000  0.000  0.000  0.053
    6  0.000  0.040  0.000  0.030  0.000  0.000  0.000  0.000  0.000  0.000  0.000  0.000  0.000  0.000  0.000  0.000  0.070
    7  0.000  0.041  0.000  0.049  0.000  0.000  0.000  0.000  0.000  0.000  0.000  0.000  0.000  0.000  0.000  0.000  0.091
    8  0.000  0.025  0.000  0.047  0.000  0.000  0.000  0.000  0.000  0.000  0.000  0.000  0.000  0.000  0.000  0.000  0.073
tot    0.000  0.205  0.000  0.244  0.000  0.005  0.000  0.006  0.000  0.001  0.000  0.001  0.000  0.001  0.000  0.001  0.465
```

In LAK, on a 9×9×6 mesh, the Fermi level is at 5.0384 eV. The settings and the last cycles are below, and then, as a sample of VASP's projections, those of the highest filled band at the first k-point. The atoms are 4 Li, 1 Cu, 3 Ga, in that order.

```
ENCUT = 500
ISMEAR = 0
SIGMA = 0.1
METAGGA = LAK
LORBIT = 1
RWIGS = 1.28 1.32 1.22

       N       E                     dE             d eps       ncg     rms          rms(c)
DAV:  13     0.330434826040E+02   -0.38214E-04   -0.55603E-07  3495   0.102E-02    0.150E-03
DAV:  14     0.330434798572E+02   -0.27468E-05   -0.23971E-07  3544   0.580E-03
   1 F= 0.33043480E+02 E0= 0.33049481E+02  d E =-.120026E-01

band    29 # energy    2.94926171 # occ.  2.00000000
ion      s     py     pz     px    dxy    dyz    dz2    dxz  x2-y2  fy3x2   fxyz   fyz2    fz3   fxz2   fzx2    fx3    tot
    1  0.000  0.018  0.000  0.027  0.000  0.000  0.000  0.000  0.000  0.000  0.000  0.000  0.000  0.000  0.000  0.000  0.046
    2  0.000  0.018  0.000  0.026  0.000  0.000  0.000  0.000  0.000  0.000  0.000  0.000  0.000  0.000  0.000  0.000  0.044
    3  0.000  0.019  0.000  0.028  0.000  0.000  0.000  0.000  0.000  0.000  0.000  0.000  0.000  0.000  0.000  0.000  0.048
    4  0.000  0.017  0.000  0.026  0.000  0.000  0.000  0.000  0.000  0.000  0.000  0.000  0.000  0.000  0.000  0.000  0.045
    5  0.000  0.018  0.000  0.026  0.000  0.004  0.000  0.006  0.000  0.000  0.000  0.000  0.000  0.000  0.000  0.000  0.055
    6  0.000  0.034  0.000  0.032  0.000  0.000  0.000  0.000  0.000  0.000  0.000  0.000  0.000  0.000  0.000  0.000  0.066
    7  0.000  0.035  0.000  0.052  0.000  0.000  0.000  0.000  0.000  0.000  0.000  0.000  0.000  0.000  0.000  0.000  0.087
    8  0.000  0.021  0.000  0.050  0.000  0.000  0.000  0.000  0.000  0.000  0.000  0.000  0.000  0.000  0.000  0.000  0.072
tot    0.000  0.180  0.000  0.266  0.000  0.005  0.000  0.007  0.000  0.001  0.000  0.001  0.000  0.001  0.000  0.002  0.464
```

The filled states of r²SCAN, per eV and atom, summed from VASP's projections with a Gaussian of standard deviation 0.15 eV, and the two spectra in barns per eV and atom, are below. Rows with next to no filled states are left out.

| Binding energy (eV) | Li s | Li p | Li d | Cu s | Cu p | Cu d | Ga s | Ga p | Ga d | At 1.5 keV | At 6 keV |
| --- | --- | --- | --- | --- | --- | --- | --- | --- | --- | --- | --- |
| -0.4 | 0.000 | 0.000 | 0.000 | 0.000 | 0.000 | 0.000 | 0.000 | 0.000 | 0.000 | 5.06 | 0.113 |
| -0.2 | 0.000 | 0.003 | 0.001 | 0.000 | 0.002 | 0.002 | 0.001 | 0.006 | 0.000 | 16.2 | 0.362 |
| 0.0 | 0.002 | 0.010 | 0.003 | 0.001 | 0.006 | 0.007 | 0.003 | 0.022 | 0.002 | 34.2 | 0.754 |
| 0.2 | 0.003 | 0.017 | 0.004 | 0.002 | 0.010 | 0.012 | 0.005 | 0.034 | 0.002 | 53 | 1.15 |
| 0.4 | 0.004 | 0.023 | 0.004 | 0.002 | 0.013 | 0.016 | 0.006 | 0.040 | 0.003 | 69.7 | 1.5 |
| 0.6 | 0.006 | 0.030 | 0.005 | 0.003 | 0.016 | 0.021 | 0.007 | 0.051 | 0.003 | 85.4 | 1.81 |
| 0.8 | 0.007 | 0.033 | 0.005 | 0.003 | 0.016 | 0.027 | 0.008 | 0.061 | 0.004 | 99.3 | 2.09 |
| 1.0 | 0.009 | 0.034 | 0.005 | 0.004 | 0.015 | 0.033 | 0.010 | 0.063 | 0.004 | 109 | 2.29 |
| 1.2 | 0.010 | 0.038 | 0.005 | 0.005 | 0.018 | 0.037 | 0.011 | 0.064 | 0.004 | 115 | 2.36 |
| 1.4 | 0.010 | 0.037 | 0.004 | 0.004 | 0.016 | 0.039 | 0.009 | 0.061 | 0.003 | 117 | 2.33 |
| 1.6 | 0.011 | 0.035 | 0.003 | 0.004 | 0.015 | 0.047 | 0.009 | 0.058 | 0.003 | 123 | 2.34 |
| 1.8 | 0.014 | 0.037 | 0.003 | 0.005 | 0.015 | 0.065 | 0.009 | 0.064 | 0.003 | 137 | 2.46 |
| 2.0 | 0.016 | 0.035 | 0.003 | 0.006 | 0.014 | 0.088 | 0.012 | 0.064 | 0.003 | 152 | 2.58 |
| 2.2 | 0.016 | 0.027 | 0.003 | 0.007 | 0.011 | 0.104 | 0.012 | 0.056 | 0.003 | 166 | 2.57 |
| 2.4 | 0.016 | 0.024 | 0.003 | 0.007 | 0.009 | 0.128 | 0.008 | 0.052 | 0.003 | 200 | 2.55 |
| 2.6 | 0.015 | 0.020 | 0.002 | 0.007 | 0.008 | 0.181 | 0.009 | 0.041 | 0.003 | 316 | 2.93 |
| 2.8 | 0.010 | 0.015 | 0.003 | 0.007 | 0.006 | 0.516 | 0.011 | 0.027 | 0.003 | 589 | 4.13 |
| 3.0 | 0.013 | 0.025 | 0.004 | 0.008 | 0.006 | 1.279 | 0.010 | 0.037 | 0.006 | 924 | 5.72 |
| 3.2 | 0.017 | 0.035 | 0.005 | 0.009 | 0.006 | 1.587 | 0.008 | 0.057 | 0.006 | 1030 | 6.27 |
| 3.4 | 0.018 | 0.027 | 0.004 | 0.009 | 0.004 | 0.901 | 0.007 | 0.052 | 0.004 | 784 | 5.12 |
| 3.6 | 0.018 | 0.016 | 0.002 | 0.008 | 0.003 | 0.304 | 0.007 | 0.039 | 0.002 | 437 | 3.48 |
| 3.8 | 0.015 | 0.013 | 0.002 | 0.014 | 0.002 | 0.128 | 0.009 | 0.033 | 0.001 | 217 | 2.54 |
| 4.0 | 0.012 | 0.011 | 0.002 | 0.019 | 0.002 | 0.064 | 0.011 | 0.027 | 0.001 | 123 | 2.26 |
| 4.2 | 0.011 | 0.011 | 0.002 | 0.022 | 0.002 | 0.034 | 0.014 | 0.023 | 0.001 | 83.4 | 2.08 |
| 4.4 | 0.009 | 0.007 | 0.001 | 0.015 | 0.002 | 0.017 | 0.013 | 0.017 | 0.001 | 59.4 | 1.79 |
| 4.6 | 0.005 | 0.003 | 0.001 | 0.006 | 0.002 | 0.008 | 0.012 | 0.009 | 0.000 | 48.6 | 1.71 |
| 4.8 | 0.005 | 0.004 | 0.001 | 0.004 | 0.002 | 0.008 | 0.024 | 0.009 | 0.001 | 60 | 2.37 |
| 5.0 | 0.009 | 0.011 | 0.003 | 0.009 | 0.005 | 0.015 | 0.057 | 0.020 | 0.001 | 84.3 | 3.5 |
| 5.2 | 0.010 | 0.012 | 0.003 | 0.011 | 0.005 | 0.014 | 0.066 | 0.022 | 0.001 | 95.8 | 4.08 |
| 5.4 | 0.009 | 0.010 | 0.002 | 0.008 | 0.005 | 0.008 | 0.056 | 0.018 | 0.001 | 84.2 | 3.67 |
| 5.6 | 0.005 | 0.007 | 0.002 | 0.006 | 0.003 | 0.005 | 0.040 | 0.011 | 0.001 | 58 | 2.58 |
| 5.8 | 0.001 | 0.002 | 0.000 | 0.002 | 0.001 | 0.001 | 0.012 | 0.003 | 0.000 | 31.4 | 1.43 |
| 6.0 | 0.000 | 0.001 | 0.000 | 0.000 | 0.000 | 0.001 | 0.009 | 0.001 | 0.000 | 17.4 | 0.811 |
| 6.2 | 0.000 | 0.002 | 0.000 | 0.000 | 0.000 | 0.001 | 0.011 | 0.002 | 0.000 | 16.5 | 0.787 |
| 6.4 | 0.000 | 0.002 | 0.000 | 0.000 | 0.001 | 0.001 | 0.012 | 0.001 | 0.000 | 26.1 | 1.27 |
| 6.6 | 0.001 | 0.006 | 0.001 | 0.001 | 0.002 | 0.003 | 0.037 | 0.003 | 0.001 | 46.1 | 2.25 |
| 6.8 | 0.002 | 0.009 | 0.001 | 0.004 | 0.003 | 0.004 | 0.056 | 0.005 | 0.001 | 69.7 | 3.44 |
| 7.0 | 0.004 | 0.013 | 0.002 | 0.009 | 0.003 | 0.004 | 0.072 | 0.007 | 0.001 | 89.6 | 4.46 |
| 7.2 | 0.006 | 0.015 | 0.002 | 0.013 | 0.003 | 0.004 | 0.085 | 0.008 | 0.002 | 99.2 | 4.97 |
| 7.4 | 0.006 | 0.013 | 0.001 | 0.015 | 0.002 | 0.003 | 0.072 | 0.006 | 0.001 | 94.9 | 4.79 |
| 7.6 | 0.006 | 0.011 | 0.001 | 0.012 | 0.002 | 0.002 | 0.064 | 0.005 | 0.001 | 81.7 | 4.15 |
| 7.8 | 0.006 | 0.007 | 0.001 | 0.008 | 0.001 | 0.001 | 0.050 | 0.004 | 0.001 | 66.8 | 3.42 |
| 8.0 | 0.005 | 0.005 | 0.000 | 0.005 | 0.001 | 0.001 | 0.039 | 0.003 | 0.001 | 57.7 | 2.97 |
| 8.2 | 0.005 | 0.006 | 0.000 | 0.003 | 0.001 | 0.001 | 0.048 | 0.003 | 0.001 | 58.6 | 3.04 |
| 8.4 | 0.006 | 0.007 | 0.001 | 0.002 | 0.001 | 0.001 | 0.058 | 0.003 | 0.001 | 63.8 | 3.33 |
| 8.6 | 0.007 | 0.007 | 0.000 | 0.002 | 0.001 | 0.001 | 0.063 | 0.003 | 0.001 | 65.4 | 3.42 |
| 8.8 | 0.007 | 0.005 | 0.000 | 0.002 | 0.001 | 0.001 | 0.053 | 0.002 | 0.001 | 61.2 | 3.23 |
| 9.0 | 0.008 | 0.004 | 0.000 | 0.003 | 0.001 | 0.000 | 0.049 | 0.002 | 0.001 | 55 | 2.92 |
| 9.2 | 0.008 | 0.003 | 0.000 | 0.003 | 0.001 | 0.000 | 0.043 | 0.001 | 0.000 | 48 | 2.56 |
| 9.4 | 0.008 | 0.002 | 0.000 | 0.003 | 0.000 | 0.000 | 0.037 | 0.001 | 0.000 | 38.7 | 2.08 |
| 9.6 | 0.005 | 0.001 | 0.000 | 0.002 | 0.000 | 0.000 | 0.024 | 0.000 | 0.000 | 26.6 | 1.44 |
| 9.8 | 0.003 | 0.000 | 0.000 | 0.001 | 0.000 | 0.000 | 0.010 | 0.000 | 0.000 | 14.2 | 0.771 |
| 10.0 | 0.000 | 0.000 | 0.000 | 0.000 | 0.000 | 0.000 | 0.002 | 0.000 | 0.000 | 5.42 | 0.295 |
| 14.2 | 0.000 | 0.000 | 0.000 | 0.000 | 0.000 | 0.000 | 0.000 | 0.000 | 0.001 | 240 | 1.21 |
| 14.4 | 0.000 | 0.000 | 0.000 | 0.000 | 0.000 | 0.000 | 0.000 | 0.000 | 0.106 | 1270 | 6.4 |
| 14.6 | 0.000 | 0.001 | 0.000 | 0.000 | 0.000 | 0.000 | 0.000 | 0.000 | 1.753 | 3820 | 19.3 |
| 14.8 | 0.001 | 0.002 | 0.001 | 0.001 | 0.001 | 0.002 | 0.002 | 0.001 | 6.343 | 6740 | 34.1 |
| 15.0 | 0.001 | 0.002 | 0.001 | 0.001 | 0.001 | 0.001 | 0.002 | 0.001 | 6.607 | 7170 | 36.2 |
| 15.2 | 0.001 | 0.001 | 0.000 | 0.000 | 0.000 | 0.000 | 0.001 | 0.001 | 3.013 | 4720 | 23.8 |
| 15.4 | 0.000 | 0.000 | 0.000 | 0.000 | 0.000 | 0.000 | 0.000 | 0.000 | 0.472 | 1940 | 9.78 |
| 15.6 | 0.000 | 0.000 | 0.000 | 0.000 | 0.000 | 0.000 | 0.000 | 0.000 | 0.016 | 486 | 2.45 |

The peaks at 1.5 keV are below. A peak's place in LAK is the energy that has the same share of the electrons above it.

| Phase | Binding energy (eV) | In LAK (eV) | Height (b/eV per atom) | Made of |
| --- | --- | --- | --- | --- |
| Li4Ga3Cu | 3.2 ± <0.1 | 3.2 | 1030 | Cu d 93% |
| Li4Ga3Cu | 7.2 ± <0.1 | 7.2 | 99.2 | Ga s 77% |
| Li4Ga3Cu | 14.9 ± 0.1 | 15.0 | 7390 | Ga d 100% |

### NaIn, a competing phase

In r²SCAN, on a 9×9×9 mesh, the Fermi level is at 4.1043 eV. The settings and the last cycles are below, and then, as a sample of VASP's projections, those of the highest filled band at the first k-point. The atoms are 2 Na, 2 In, in that order.

```
ENCUT = 500
ISMEAR = 0
SIGMA = 0.1
METAGGA = R2SCAN
LORBIT = 1
RWIGS = 1.45 1.42

       N       E                     dE             d eps       ncg     rms          rms(c)
DAV:   7    -0.533264577391E+02   -0.31468E-04   -0.19675E-06  1424   0.267E-02    0.182E-03
DAV:   8    -0.533264562168E+02    0.15223E-05   -0.62939E-07  1424   0.385E-02
   1 F= -.53326456E+02 E0= -.53325367E+02  d E =-.217931E-02

band    18 # energy    3.72085081 # occ.  1.99999994
ion      s     py     pz     px    dxy    dyz    dz2    dxz  x2-y2  fy3x2   fxyz   fyz2    fz3   fxz2   fzx2    fx3    tot
    1  0.012  0.000  0.000  0.000  0.000  0.000  0.000  0.000  0.000  0.000  0.002  0.000  0.000  0.000  0.000  0.000  0.014
    2  0.012  0.000  0.000  0.000  0.000  0.000  0.000  0.000  0.000  0.000  0.002  0.000  0.000  0.000  0.000  0.000  0.014
    3  0.351  0.000  0.000  0.000  0.000  0.000  0.000  0.000  0.000  0.000  0.003  0.000  0.000  0.000  0.000  0.000  0.354
    4  0.351  0.000  0.000  0.000  0.000  0.000  0.000  0.000  0.000  0.000  0.003  0.000  0.000  0.000  0.000  0.000  0.354
tot    0.725  0.000  0.000  0.000  0.000  0.000  0.000  0.000  0.000  0.000  0.011  0.000  0.000  0.000  0.000  0.000  0.736
```

In LAK, on a 9×9×9 mesh, the Fermi level is at 4.3246 eV. The settings and the last cycles are below, and then, as a sample of VASP's projections, those of the highest filled band at the first k-point. The atoms are 2 Na, 2 In, in that order.

```
ENCUT = 500
ISMEAR = 0
SIGMA = 0.1
METAGGA = LAK
LORBIT = 1
RWIGS = 1.45 1.42

       N       E                     dE             d eps       ncg     rms          rms(c)
DAV:   8     0.552165484561E+02    0.66212E-05   -0.15341E-06  1480   0.314E-02    0.104E-03
DAV:   9     0.552165519878E+02    0.35318E-05   -0.80320E-07  1424   0.438E-02
   1 F= 0.55216552E+02 E0= 0.55217900E+02  d E =-.269645E-02

band    18 # energy    4.23614189 # occ.  1.78907746
ion      s     py     pz     px    dxy    dyz    dz2    dxz  x2-y2  fy3x2   fxyz   fyz2    fz3   fxz2   fzx2    fx3    tot
    1  0.013  0.000  0.000  0.000  0.000  0.000  0.000  0.000  0.000  0.000  0.003  0.000  0.000  0.000  0.000  0.000  0.015
    2  0.013  0.000  0.000  0.000  0.000  0.000  0.000  0.000  0.000  0.000  0.003  0.000  0.000  0.000  0.000  0.000  0.015
    3  0.347  0.000  0.000  0.000  0.000  0.000  0.000  0.000  0.000  0.000  0.003  0.000  0.000  0.000  0.000  0.000  0.351
    4  0.347  0.000  0.000  0.000  0.000  0.000  0.000  0.000  0.000  0.000  0.003  0.000  0.000  0.000  0.000  0.000  0.351
tot    0.721  0.000  0.000  0.000  0.000  0.000  0.000  0.000  0.000  0.000  0.012  0.000  0.000  0.000  0.000  0.000  0.733
```

The filled states of r²SCAN, per eV and atom, summed from VASP's projections with a Gaussian of standard deviation 0.15 eV, and the two spectra in barns per eV and atom, are below. Rows with next to no filled states are left out.

| Binding energy (eV) | Na s | Na p | Na d | In s | In p | In d | At 1.5 keV | At 6 keV |
| --- | --- | --- | --- | --- | --- | --- | --- | --- |
| -0.4 | 0.000 | 0.000 | 0.000 | 0.000 | 0.000 | 0.000 | 2.58 | 0.104 |
| -0.2 | 0.001 | 0.000 | 0.000 | 0.001 | 0.001 | 0.000 | 9.22 | 0.381 |
| 0.0 | 0.005 | 0.001 | 0.001 | 0.007 | 0.008 | 0.001 | 22.1 | 0.922 |
| 0.2 | 0.005 | 0.002 | 0.003 | 0.011 | 0.028 | 0.003 | 36.6 | 1.52 |
| 0.4 | 0.002 | 0.003 | 0.003 | 0.006 | 0.033 | 0.002 | 49.1 | 2 |
| 0.6 | 0.001 | 0.005 | 0.005 | 0.002 | 0.054 | 0.003 | 66 | 2.64 |
| 0.8 | 0.002 | 0.010 | 0.007 | 0.005 | 0.086 | 0.004 | 86.6 | 3.45 |
| 1.0 | 0.003 | 0.013 | 0.007 | 0.004 | 0.096 | 0.004 | 102 | 4.07 |
| 1.2 | 0.004 | 0.015 | 0.006 | 0.008 | 0.094 | 0.004 | 112 | 4.59 |
| 1.4 | 0.007 | 0.018 | 0.006 | 0.018 | 0.104 | 0.004 | 126 | 5.23 |
| 1.6 | 0.012 | 0.022 | 0.006 | 0.021 | 0.117 | 0.005 | 138 | 5.74 |
| 1.8 | 0.017 | 0.027 | 0.006 | 0.016 | 0.132 | 0.005 | 137 | 5.68 |
| 2.0 | 0.012 | 0.021 | 0.003 | 0.009 | 0.095 | 0.003 | 125 | 5.21 |
| 2.2 | 0.019 | 0.018 | 0.003 | 0.018 | 0.088 | 0.003 | 121 | 5.12 |
| 2.4 | 0.028 | 0.019 | 0.004 | 0.028 | 0.103 | 0.004 | 122 | 5.25 |
| 2.6 | 0.023 | 0.012 | 0.003 | 0.029 | 0.072 | 0.003 | 114 | 4.94 |
| 2.8 | 0.030 | 0.011 | 0.002 | 0.021 | 0.073 | 0.003 | 102 | 4.38 |
| 3.0 | 0.031 | 0.010 | 0.002 | 0.015 | 0.070 | 0.002 | 85 | 3.68 |
| 3.2 | 0.013 | 0.004 | 0.001 | 0.020 | 0.031 | 0.001 | 63 | 2.91 |
| 3.4 | 0.003 | 0.002 | 0.001 | 0.030 | 0.013 | 0.001 | 45.3 | 2.34 |
| 3.6 | 0.001 | 0.001 | 0.001 | 0.025 | 0.008 | 0.001 | 37.3 | 2.09 |
| 3.8 | 0.002 | 0.001 | 0.001 | 0.031 | 0.009 | 0.001 | 36.6 | 2.11 |
| 4.0 | 0.001 | 0.001 | 0.001 | 0.026 | 0.008 | 0.001 | 42 | 2.44 |
| 4.2 | 0.002 | 0.002 | 0.002 | 0.049 | 0.013 | 0.001 | 52.5 | 3.07 |
| 4.4 | 0.003 | 0.003 | 0.002 | 0.055 | 0.015 | 0.001 | 61.5 | 3.6 |
| 4.6 | 0.004 | 0.002 | 0.001 | 0.048 | 0.013 | 0.001 | 71.2 | 4.18 |
| 4.8 | 0.005 | 0.004 | 0.002 | 0.076 | 0.019 | 0.002 | 90.7 | 5.35 |
| 5.0 | 0.008 | 0.005 | 0.003 | 0.106 | 0.026 | 0.002 | 113 | 6.66 |
| 5.2 | 0.011 | 0.005 | 0.003 | 0.115 | 0.028 | 0.002 | 121 | 7.17 |
| 5.4 | 0.006 | 0.006 | 0.003 | 0.108 | 0.022 | 0.002 | 107 | 6.4 |
| 5.6 | 0.001 | 0.004 | 0.002 | 0.070 | 0.011 | 0.001 | 77.4 | 4.68 |
| 5.8 | 0.001 | 0.002 | 0.001 | 0.035 | 0.005 | 0.001 | 50.8 | 3.1 |
| 6.0 | 0.001 | 0.002 | 0.001 | 0.032 | 0.004 | 0.001 | 41.6 | 2.57 |
| 6.2 | 0.000 | 0.003 | 0.001 | 0.044 | 0.004 | 0.001 | 49.7 | 3.09 |
| 6.4 | 0.001 | 0.004 | 0.001 | 0.067 | 0.006 | 0.001 | 68 | 4.24 |
| 6.6 | 0.002 | 0.006 | 0.001 | 0.096 | 0.008 | 0.002 | 87.5 | 5.47 |
| 6.8 | 0.003 | 0.007 | 0.001 | 0.100 | 0.007 | 0.002 | 104 | 6.49 |
| 7.0 | 0.005 | 0.008 | 0.001 | 0.131 | 0.008 | 0.002 | 114 | 7.18 |
| 7.2 | 0.005 | 0.007 | 0.001 | 0.123 | 0.007 | 0.002 | 112 | 7.09 |
| 7.4 | 0.007 | 0.005 | 0.001 | 0.102 | 0.005 | 0.001 | 99.8 | 6.32 |
| 7.6 | 0.007 | 0.004 | 0.000 | 0.091 | 0.005 | 0.001 | 84.1 | 5.34 |
| 7.8 | 0.006 | 0.003 | 0.000 | 0.066 | 0.003 | 0.001 | 69.1 | 4.4 |
| 8.0 | 0.007 | 0.002 | 0.000 | 0.063 | 0.002 | 0.000 | 57 | 3.65 |
| 8.2 | 0.006 | 0.001 | 0.000 | 0.049 | 0.001 | 0.000 | 45.9 | 2.95 |
| 8.4 | 0.005 | 0.001 | 0.000 | 0.038 | 0.001 | 0.000 | 33.9 | 2.19 |
| 8.6 | 0.003 | 0.000 | 0.000 | 0.023 | 0.000 | 0.000 | 21.2 | 1.38 |
| 8.8 | 0.001 | 0.000 | 0.000 | 0.007 | 0.000 | 0.000 | 10.1 | 0.654 |
| 9.0 | 0.000 | 0.000 | 0.000 | 0.001 | 0.000 | 0.000 | 3.26 | 0.212 |
| 14.6 | 0.000 | 0.000 | 0.000 | 0.000 | 0.000 | 0.024 | 1620 | 20.5 |
| 14.8 | 0.000 | 0.000 | 0.000 | 0.000 | 0.000 | 0.736 | 6300 | 79.4 |
| 15.0 | 0.000 | 0.001 | 0.000 | 0.001 | 0.001 | 4.796 | 14500 | 183 |
| 15.2 | 0.001 | 0.001 | 0.000 | 0.003 | 0.002 | 9.057 | 20500 | 259 |
| 15.4 | 0.001 | 0.001 | 0.000 | 0.002 | 0.001 | 7.248 | 18100 | 228 |
| 15.6 | 0.000 | 0.000 | 0.000 | 0.000 | 0.001 | 2.183 | 9960 | 126 |
| 15.8 | 0.000 | 0.000 | 0.000 | 0.000 | 0.000 | 0.162 | 3330 | 42 |
| 16.0 | 0.000 | 0.000 | 0.000 | 0.000 | 0.000 | 0.002 | 655 | 8.26 |
| 25.8 | 0.000 | 0.030 | 0.000 | 0.000 | 0.000 | 0.000 | 274 | 1.78 |
| 26.0 | 0.000 | 1.008 | 0.000 | 0.000 | 0.000 | 0.000 | 951 | 6.15 |
| 26.2 | 0.000 | 6.045 | 0.000 | 0.000 | 0.000 | 0.000 | 1790 | 11.6 |
| 26.4 | 0.000 | 6.469 | 0.000 | 0.000 | 0.000 | 0.000 | 1840 | 11.9 |
| 26.6 | 0.000 | 1.236 | 0.000 | 0.000 | 0.000 | 0.000 | 1020 | 6.61 |
| 26.8 | 0.000 | 0.042 | 0.000 | 0.000 | 0.000 | 0.000 | 309 | 2 |

The peaks at 1.5 keV are below. A peak's place in LAK is the energy that has the same share of the electrons above it.

| Phase | Binding energy (eV) | In LAK (eV) | Height (b/eV per atom) | Made of |
| --- | --- | --- | --- | --- |
| NaIn | 1.7 ± <0.1 | 1.7 | 139 | In p 75%, In s 10% |
| NaIn | 5.2 ± <0.1 | 5.2 | 121 | In s 74%, In p 18% |
| NaIn | 7.1 ± 0.1 | 7.2 | 115 | In s 87% |
| NaIn | 15.2 ± 0.3 | 15.5 | 20500 | In d 100% |
| NaIn | 26.3 ± 0.2 | 26.5 | 1960 | Na p 100% |

### GaCu3, a competing phase

In r²SCAN, on a 9×8×7 mesh, the Fermi level is at 7.2003 eV. The settings and the last cycles are below, and then, as a sample of VASP's projections, those of the highest filled band at the first k-point. The atoms are 6 Cu, 2 Ga, in that order.

```
ENCUT = 500
ISMEAR = 0
SIGMA = 0.1
METAGGA = R2SCAN
LORBIT = 1
RWIGS = 1.32 1.22

       N       E                     dE             d eps       ncg     rms          rms(c)
DAV:  15    -0.889322540754E+02    0.15263E-04   -0.31327E-06  7136   0.205E-02    0.202E-02
DAV:  16    -0.889322567114E+02   -0.26360E-05   -0.13417E-06  7146   0.994E-03
   1 F= -.88932257E+02 E0= -.88927239E+02  d E =-.100351E-01

band    46 # energy    6.80651066 # occ.  1.99999997
ion      s     py     pz     px    dxy    dyz    dz2    dxz  x2-y2  fy3x2   fxyz   fyz2    fz3   fxz2   fzx2    fx3    tot
    1  0.031  0.000  0.014  0.000  0.000  0.000  0.086  0.000  0.008  0.000  0.000  0.000  0.000  0.000  0.000  0.000  0.140
    2  0.031  0.000  0.014  0.000  0.000  0.000  0.086  0.000  0.008  0.000  0.000  0.000  0.000  0.000  0.000  0.000  0.140
    3  0.019  0.002  0.017  0.000  0.000  0.000  0.075  0.000  0.005  0.000  0.000  0.000  0.000  0.000  0.000  0.000  0.118
    4  0.019  0.002  0.017  0.000  0.000  0.000  0.075  0.000  0.005  0.000  0.000  0.000  0.000  0.000  0.000  0.000  0.118
    5  0.019  0.002  0.017  0.000  0.000  0.000  0.075  0.000  0.005  0.000  0.000  0.000  0.000  0.000  0.000  0.000  0.118
    6  0.019  0.002  0.017  0.000  0.000  0.000  0.075  0.000  0.005  0.000  0.000  0.000  0.000  0.000  0.000  0.000  0.118
    7  0.019  0.000  0.017  0.000  0.000  0.000  0.006  0.000  0.000  0.000  0.000  0.000  0.000  0.000  0.000  0.000  0.042
    8  0.019  0.000  0.017  0.000  0.000  0.000  0.006  0.000  0.000  0.000  0.000  0.000  0.000  0.000  0.000  0.000  0.042
tot    0.176  0.009  0.130  0.000  0.000  0.000  0.484  0.000  0.036  0.000  0.000  0.000  0.000  0.000  0.001  0.000  0.837
```

In LAK, on a 9×8×7 mesh, the Fermi level is at 7.5905 eV. The settings and the last cycles are below, and then, as a sample of VASP's projections, those of the highest filled band at the first k-point. The atoms are 6 Cu, 2 Ga, in that order.

```
ENCUT = 500
ISMEAR = 0
SIGMA = 0.1
METAGGA = LAK
LORBIT = 1
RWIGS = 1.32 1.22

       N       E                     dE             d eps       ncg     rms          rms(c)
DAV:  14     0.947894708100E+02   -0.11569E-04   -0.10695E-06  7074   0.163E-02    0.648E-04
DAV:  15     0.947894676822E+02   -0.31278E-05   -0.63989E-07  7074   0.568E-03
   1 F= 0.94789468E+02 E0= 0.94794716E+02  d E =-.104958E-01

band    46 # energy    7.22899201 # occ.  1.99999968
ion      s     py     pz     px    dxy    dyz    dz2    dxz  x2-y2  fy3x2   fxyz   fyz2    fz3   fxz2   fzx2    fx3    tot
    1  0.029  0.000  0.015  0.000  0.000  0.000  0.087  0.000  0.009  0.000  0.000  0.000  0.000  0.000  0.000  0.000  0.140
    2  0.029  0.000  0.015  0.000  0.000  0.000  0.087  0.000  0.009  0.000  0.000  0.000  0.000  0.000  0.000  0.000  0.140
    3  0.019  0.002  0.017  0.000  0.000  0.000  0.074  0.000  0.005  0.000  0.000  0.000  0.000  0.000  0.000  0.000  0.117
    4  0.019  0.002  0.017  0.000  0.000  0.000  0.074  0.000  0.005  0.000  0.000  0.000  0.000  0.000  0.000  0.000  0.117
    5  0.019  0.002  0.017  0.000  0.000  0.000  0.074  0.000  0.005  0.000  0.000  0.000  0.000  0.000  0.000  0.000  0.117
    6  0.019  0.002  0.017  0.000  0.000  0.000  0.074  0.000  0.005  0.000  0.000  0.000  0.000  0.000  0.000  0.000  0.117
    7  0.017  0.000  0.018  0.000  0.000  0.000  0.006  0.000  0.000  0.000  0.000  0.000  0.000  0.000  0.000  0.000  0.042
    8  0.017  0.000  0.018  0.000  0.000  0.000  0.006  0.000  0.000  0.000  0.000  0.000  0.000  0.000  0.000  0.000  0.042
tot    0.168  0.008  0.134  0.000  0.000  0.000  0.483  0.000  0.037  0.000  0.000  0.000  0.000  0.000  0.001  0.000  0.833
```

The filled states of r²SCAN, per eV and atom, summed from VASP's projections with a Gaussian of standard deviation 0.15 eV, and the two spectra in barns per eV and atom, are below. Rows with next to no filled states are left out.

| Binding energy (eV) | Cu s | Cu p | Cu d | Cu f | Ga s | Ga p | Ga d | At 1.5 keV | At 6 keV |
| --- | --- | --- | --- | --- | --- | --- | --- | --- | --- |
| -0.4 | 0.000 | 0.000 | 0.001 | 0.000 | 0.000 | 0.000 | 0.000 | 10.1 | 0.172 |
| -0.2 | 0.002 | 0.005 | 0.011 | 0.000 | 0.001 | 0.002 | 0.000 | 35.5 | 0.598 |
| 0.0 | 0.009 | 0.023 | 0.051 | 0.001 | 0.005 | 0.009 | 0.001 | 82.8 | 1.37 |
| 0.2 | 0.018 | 0.045 | 0.100 | 0.001 | 0.007 | 0.018 | 0.003 | 137 | 2.22 |
| 0.4 | 0.021 | 0.055 | 0.132 | 0.001 | 0.008 | 0.023 | 0.003 | 177 | 2.78 |
| 0.6 | 0.021 | 0.056 | 0.149 | 0.001 | 0.009 | 0.024 | 0.003 | 196 | 2.95 |
| 0.8 | 0.019 | 0.050 | 0.151 | 0.001 | 0.007 | 0.021 | 0.003 | 201 | 2.87 |
| 1.0 | 0.018 | 0.045 | 0.157 | 0.001 | 0.006 | 0.019 | 0.002 | 211 | 2.82 |
| 1.2 | 0.020 | 0.047 | 0.203 | 0.001 | 0.006 | 0.020 | 0.002 | 235 | 2.93 |
| 1.4 | 0.022 | 0.050 | 0.244 | 0.001 | 0.007 | 0.021 | 0.002 | 262 | 3.05 |
| 1.6 | 0.019 | 0.043 | 0.253 | 0.001 | 0.006 | 0.017 | 0.002 | 299 | 3.14 |
| 1.8 | 0.020 | 0.040 | 0.315 | 0.001 | 0.006 | 0.015 | 0.002 | 406 | 3.55 |
| 2.0 | 0.021 | 0.038 | 0.556 | 0.001 | 0.006 | 0.014 | 0.002 | 688 | 4.75 |
| 2.2 | 0.020 | 0.034 | 1.339 | 0.001 | 0.005 | 0.012 | 0.003 | 1180 | 6.86 |
| 2.4 | 0.015 | 0.030 | 2.259 | 0.002 | 0.004 | 0.009 | 0.004 | 1740 | 9.19 |
| 2.6 | 0.011 | 0.033 | 2.780 | 0.003 | 0.004 | 0.008 | 0.006 | 2140 | 10.9 |
| 2.8 | 0.008 | 0.034 | 2.990 | 0.004 | 0.004 | 0.008 | 0.008 | 2290 | 11.5 |
| 3.0 | 0.009 | 0.036 | 2.704 | 0.004 | 0.003 | 0.009 | 0.009 | 2220 | 11.2 |
| 3.2 | 0.011 | 0.046 | 2.440 | 0.005 | 0.002 | 0.014 | 0.008 | 2100 | 10.8 |
| 3.4 | 0.011 | 0.061 | 2.422 | 0.006 | 0.002 | 0.021 | 0.006 | 2010 | 10.5 |
| 3.6 | 0.010 | 0.065 | 2.380 | 0.006 | 0.002 | 0.022 | 0.005 | 1900 | 10.1 |
| 3.8 | 0.009 | 0.062 | 1.941 | 0.005 | 0.002 | 0.021 | 0.005 | 1760 | 9.62 |
| 4.0 | 0.015 | 0.077 | 1.890 | 0.004 | 0.002 | 0.023 | 0.007 | 1740 | 9.81 |
| 4.2 | 0.024 | 0.094 | 2.319 | 0.004 | 0.002 | 0.031 | 0.011 | 1760 | 10.3 |
| 4.4 | 0.028 | 0.078 | 1.945 | 0.003 | 0.002 | 0.038 | 0.010 | 1610 | 9.98 |
| 4.6 | 0.041 | 0.064 | 1.426 | 0.002 | 0.002 | 0.045 | 0.009 | 1310 | 9.06 |
| 4.8 | 0.063 | 0.058 | 1.074 | 0.002 | 0.002 | 0.046 | 0.009 | 1000 | 8.07 |
| 5.0 | 0.070 | 0.049 | 0.689 | 0.001 | 0.003 | 0.040 | 0.007 | 721 | 6.96 |
| 5.2 | 0.065 | 0.039 | 0.415 | 0.001 | 0.004 | 0.034 | 0.005 | 493 | 5.78 |
| 5.4 | 0.056 | 0.030 | 0.241 | 0.001 | 0.006 | 0.027 | 0.003 | 340 | 4.89 |
| 5.6 | 0.058 | 0.029 | 0.185 | 0.000 | 0.009 | 0.026 | 0.002 | 258 | 4.45 |
| 5.8 | 0.055 | 0.026 | 0.143 | 0.000 | 0.011 | 0.023 | 0.002 | 217 | 4.3 |
| 6.0 | 0.055 | 0.025 | 0.116 | 0.000 | 0.013 | 0.022 | 0.001 | 198 | 4.42 |
| 6.2 | 0.066 | 0.028 | 0.110 | 0.000 | 0.016 | 0.024 | 0.001 | 194 | 4.79 |
| 6.4 | 0.079 | 0.031 | 0.099 | 0.000 | 0.017 | 0.026 | 0.001 | 189 | 5.09 |
| 6.6 | 0.081 | 0.030 | 0.076 | 0.000 | 0.015 | 0.025 | 0.001 | 168 | 4.87 |
| 6.8 | 0.068 | 0.023 | 0.046 | 0.000 | 0.010 | 0.019 | 0.001 | 131 | 4.04 |
| 7.0 | 0.048 | 0.015 | 0.025 | 0.000 | 0.005 | 0.013 | 0.001 | 89.7 | 2.93 |
| 7.2 | 0.031 | 0.009 | 0.011 | 0.000 | 0.003 | 0.008 | 0.000 | 56.6 | 1.95 |
| 7.4 | 0.020 | 0.005 | 0.007 | 0.000 | 0.003 | 0.005 | 0.000 | 37.6 | 1.35 |
| 7.6 | 0.007 | 0.004 | 0.007 | 0.000 | 0.007 | 0.002 | 0.000 | 35.2 | 1.3 |
| 7.8 | 0.005 | 0.008 | 0.014 | 0.000 | 0.021 | 0.001 | 0.000 | 52.1 | 1.98 |
| 8.0 | 0.009 | 0.017 | 0.025 | 0.000 | 0.046 | 0.001 | 0.000 | 81.5 | 3.19 |
| 8.2 | 0.016 | 0.025 | 0.029 | 0.000 | 0.063 | 0.001 | 0.001 | 108 | 4.35 |
| 8.4 | 0.025 | 0.027 | 0.025 | 0.000 | 0.065 | 0.002 | 0.001 | 121 | 5.03 |
| 8.6 | 0.035 | 0.027 | 0.020 | 0.000 | 0.064 | 0.003 | 0.001 | 121 | 5.18 |
| 8.8 | 0.037 | 0.024 | 0.015 | 0.000 | 0.055 | 0.003 | 0.001 | 110 | 4.82 |
| 9.0 | 0.033 | 0.018 | 0.010 | 0.000 | 0.042 | 0.003 | 0.001 | 92.4 | 4.14 |
| 9.2 | 0.030 | 0.013 | 0.006 | 0.000 | 0.032 | 0.002 | 0.000 | 78 | 3.58 |
| 9.4 | 0.032 | 0.012 | 0.005 | 0.000 | 0.031 | 0.002 | 0.000 | 71 | 3.33 |
| 9.6 | 0.034 | 0.012 | 0.004 | 0.000 | 0.031 | 0.002 | 0.000 | 67.3 | 3.21 |
| 9.8 | 0.031 | 0.010 | 0.003 | 0.000 | 0.028 | 0.002 | 0.000 | 62.2 | 3.01 |
| 10.0 | 0.028 | 0.008 | 0.002 | 0.000 | 0.023 | 0.001 | 0.000 | 57.2 | 2.81 |
| 10.2 | 0.033 | 0.008 | 0.002 | 0.000 | 0.025 | 0.001 | 0.000 | 54 | 2.69 |
| 10.4 | 0.029 | 0.005 | 0.001 | 0.000 | 0.021 | 0.001 | 0.000 | 50.3 | 2.54 |
| 10.6 | 0.031 | 0.005 | 0.001 | 0.000 | 0.021 | 0.001 | 0.000 | 45.2 | 2.31 |
| 10.8 | 0.024 | 0.003 | 0.000 | 0.000 | 0.015 | 0.001 | 0.000 | 38.9 | 2.01 |
| 11.0 | 0.023 | 0.002 | 0.000 | 0.000 | 0.014 | 0.000 | 0.000 | 33.4 | 1.75 |
| 11.2 | 0.022 | 0.002 | 0.000 | 0.000 | 0.013 | 0.000 | 0.000 | 28.1 | 1.48 |
| 11.4 | 0.015 | 0.001 | 0.000 | 0.000 | 0.008 | 0.000 | 0.000 | 20.9 | 1.11 |
| 11.6 | 0.010 | 0.000 | 0.000 | 0.000 | 0.005 | 0.000 | 0.000 | 12.9 | 0.692 |
| 11.8 | 0.003 | 0.000 | 0.000 | 0.000 | 0.002 | 0.000 | 0.000 | 6.03 | 0.325 |
| 14.8 | 0.000 | 0.000 | 0.000 | 0.000 | 0.000 | 0.000 | 0.004 | 406 | 2.06 |
| 15.0 | 0.000 | 0.000 | 0.000 | 0.000 | 0.000 | 0.000 | 0.260 | 1780 | 9.05 |
| 15.2 | 0.003 | 0.005 | 0.006 | 0.000 | 0.000 | 0.000 | 3.070 | 4250 | 21.6 |
| 15.4 | 0.008 | 0.010 | 0.012 | 0.001 | 0.000 | 0.000 | 6.364 | 5490 | 27.9 |
| 15.6 | 0.003 | 0.004 | 0.005 | 0.000 | 0.000 | 0.000 | 2.320 | 3850 | 19.6 |
| 15.8 | 0.000 | 0.000 | 0.000 | 0.000 | 0.000 | 0.000 | 0.149 | 1460 | 7.45 |
| 16.0 | 0.000 | 0.000 | 0.000 | 0.000 | 0.000 | 0.000 | 0.002 | 302 | 1.54 |

The peaks at 1.5 keV are below. A peak's place in LAK is the energy that has the same share of the electrons above it.

| Phase | Binding energy (eV) | In LAK (eV) | Height (b/eV per atom) | Made of |
| --- | --- | --- | --- | --- |
| GaCu3 | 2.8 ± <0.1 | 2.8 | 2290 | Cu d 98% |
| GaCu3 | 15.4 ± 0.1 | 15.5 | 5490 | Ga d 100% |

### C, a competing phase

In r²SCAN, on a 17×17×6 mesh, the Fermi level is at 6.6694 eV. The settings and the last cycles are below, and then, as a sample of VASP's projections, those of the highest filled band at the first k-point. The atoms are 4 C, in that order.

```
ENCUT = 500
ISMEAR = 0
SIGMA = 0.1
METAGGA = R2SCAN
LORBIT = 1
RWIGS = 0.85

       N       E                     dE             d eps       ncg     rms          rms(c)
DAV:   4    -0.398460319146E+02   -0.68748E-05   -0.11512E-04  5696   0.996E-02    0.160E-02
DAV:   5    -0.398460334592E+02   -0.15446E-05   -0.17677E-06  4473   0.167E-02
   1 F= -.39846033E+02 E0= -.39846033E+02  d E =-.124907E-09

band     8 # energy    3.42866830 # occ.  2.00000000
ion      s     py     pz     px    dxy    dyz    dz2    dxz  x2-y2    tot
    1  0.000  0.157  0.000  0.052  0.004  0.000  0.000  0.000  0.011  0.224
    2  0.000  0.157  0.000  0.052  0.004  0.000  0.000  0.000  0.011  0.224
    3  0.000  0.157  0.000  0.052  0.004  0.000  0.000  0.000  0.011  0.224
    4  0.000  0.157  0.000  0.052  0.004  0.000  0.000  0.000  0.011  0.224
tot    0.000  0.629  0.000  0.210  0.014  0.000  0.000  0.000  0.043  0.896
```

In LAK, on a 17×17×6 mesh, the Fermi level is at 6.8442 eV. The settings and the last cycles are below, and then, as a sample of VASP's projections, those of the highest filled band at the first k-point. The atoms are 4 C, in that order.

```
ENCUT = 500
ISMEAR = 0
SIGMA = 0.1
METAGGA = LAK
LORBIT = 1
RWIGS = 0.85

       N       E                     dE             d eps       ncg     rms          rms(c)
DAV:   4    -0.379053616729E+02    0.42252E-05   -0.28494E-04  5661   0.165E-01    0.243E-02
DAV:   5    -0.379053637266E+02   -0.20537E-05   -0.23311E-05  5455   0.562E-02
   1 F= -.37905364E+02 E0= -.37905364E+02  d E =-.821408E-10

band     8 # energy    3.41768699 # occ.  2.00000000
ion      s     py     pz     px    dxy    dyz    dz2    dxz  x2-y2    tot
    1  0.000  0.052  0.000  0.157  0.011  0.000  0.000  0.000  0.004  0.223
    2  0.000  0.052  0.000  0.157  0.011  0.000  0.000  0.000  0.004  0.223
    3  0.000  0.052  0.000  0.157  0.011  0.000  0.000  0.000  0.004  0.223
    4  0.000  0.052  0.000  0.157  0.011  0.000  0.000  0.000  0.004  0.223
tot    0.000  0.209  0.000  0.626  0.043  0.000  0.000  0.000  0.014  0.893
```

The filled states of r²SCAN, per eV and atom, summed from VASP's projections with a Gaussian of standard deviation 0.15 eV, and the two spectra in barns per eV and atom, are below. Rows with next to no filled states are left out.

| Binding energy (eV) | C s | C p | C d | At 1.5 keV | At 6 keV |
| --- | --- | --- | --- | --- | --- |
| 0.2 | 0.000 | 0.004 | 0.000 | 0.119 | 0.000483 |
| 0.4 | 0.000 | 0.014 | 0.001 | 0.225 | 0.000924 |
| 0.6 | 0.000 | 0.016 | 0.001 | 0.322 | 0.00134 |
| 0.8 | 0.000 | 0.021 | 0.001 | 0.429 | 0.00178 |
| 1.0 | 0.000 | 0.032 | 0.002 | 0.537 | 0.00223 |
| 1.2 | 0.000 | 0.032 | 0.001 | 0.604 | 0.00253 |
| 1.4 | 0.000 | 0.028 | 0.001 | 0.715 | 0.003 |
| 1.6 | 0.000 | 0.048 | 0.002 | 0.981 | 0.0041 |
| 1.8 | 0.000 | 0.075 | 0.003 | 1.3 | 0.00545 |
| 2.0 | 0.000 | 0.082 | 0.003 | 1.5 | 0.00633 |
| 2.2 | 0.000 | 0.078 | 0.003 | 1.62 | 0.00689 |
| 2.4 | 0.000 | 0.091 | 0.003 | 1.79 | 0.00766 |
| 2.6 | 0.000 | 0.106 | 0.004 | 1.99 | 0.00856 |
| 2.8 | 0.000 | 0.115 | 0.004 | 2.1 | 0.00904 |
| 3.0 | 0.000 | 0.103 | 0.004 | 2.13 | 0.00935 |
| 3.2 | 0.000 | 0.102 | 0.005 | 2.36 | 0.0111 |
| 3.4 | 0.000 | 0.143 | 0.007 | 2.93 | 0.0152 |
| 3.6 | 0.001 | 0.173 | 0.009 | 3.44 | 0.0188 |
| 3.8 | 0.001 | 0.173 | 0.009 | 3.62 | 0.0207 |
| 4.0 | 0.001 | 0.149 | 0.007 | 3.85 | 0.0253 |
| 4.2 | 0.003 | 0.147 | 0.007 | 4.55 | 0.0345 |
| 4.4 | 0.004 | 0.216 | 0.011 | 5.23 | 0.0418 |
| 4.6 | 0.004 | 0.204 | 0.010 | 4.96 | 0.0396 |
| 4.8 | 0.002 | 0.101 | 0.004 | 4.34 | 0.0343 |
| 5.0 | 0.002 | 0.148 | 0.006 | 5.31 | 0.0452 |
| 5.2 | 0.008 | 0.281 | 0.012 | 7.39 | 0.0706 |
| 5.4 | 0.011 | 0.212 | 0.010 | 7.82 | 0.0793 |
| 5.6 | 0.004 | 0.128 | 0.004 | 6.92 | 0.0687 |
| 5.8 | 0.005 | 0.222 | 0.007 | 7.19 | 0.0693 |
| 6.0 | 0.009 | 0.236 | 0.008 | 8.4 | 0.083 |
| 6.2 | 0.009 | 0.242 | 0.008 | 9.47 | 0.0971 |
| 6.4 | 0.011 | 0.250 | 0.007 | 10.9 | 0.117 |
| 6.6 | 0.014 | 0.260 | 0.007 | 13.2 | 0.146 |
| 6.8 | 0.023 | 0.397 | 0.011 | 14.5 | 0.16 |
| 7.0 | 0.012 | 0.316 | 0.007 | 12.9 | 0.139 |
| 7.2 | 0.008 | 0.236 | 0.005 | 11.6 | 0.129 |
| 7.4 | 0.016 | 0.186 | 0.005 | 13.9 | 0.174 |
| 7.6 | 0.034 | 0.221 | 0.007 | 17.4 | 0.23 |
| 7.8 | 0.030 | 0.253 | 0.006 | 17 | 0.226 |
| 8.0 | 0.014 | 0.185 | 0.004 | 13.8 | 0.181 |
| 8.2 | 0.016 | 0.106 | 0.003 | 13 | 0.177 |
| 8.4 | 0.029 | 0.131 | 0.004 | 15 | 0.211 |
| 8.6 | 0.027 | 0.149 | 0.004 | 16.7 | 0.236 |
| 8.8 | 0.026 | 0.155 | 0.003 | 18 | 0.255 |
| 9.0 | 0.033 | 0.168 | 0.004 | 19.4 | 0.281 |
| 9.2 | 0.043 | 0.128 | 0.005 | 18 | 0.265 |
| 9.4 | 0.016 | 0.041 | 0.002 | 13.4 | 0.199 |
| 9.6 | 0.008 | 0.049 | 0.001 | 13.6 | 0.201 |
| 9.8 | 0.039 | 0.138 | 0.003 | 21.1 | 0.314 |
| 10.0 | 0.068 | 0.184 | 0.005 | 25 | 0.375 |
| 10.2 | 0.028 | 0.085 | 0.002 | 19.2 | 0.288 |
| 10.4 | 0.007 | 0.023 | 0.001 | 14.7 | 0.221 |
| 10.6 | 0.035 | 0.083 | 0.002 | 19.2 | 0.291 |
| 10.8 | 0.063 | 0.130 | 0.004 | 23.7 | 0.361 |
| 11.0 | 0.031 | 0.080 | 0.002 | 21.4 | 0.327 |
| 11.2 | 0.026 | 0.046 | 0.001 | 19.6 | 0.303 |
| 11.4 | 0.047 | 0.062 | 0.002 | 22.2 | 0.345 |
| 11.6 | 0.046 | 0.061 | 0.002 | 24.5 | 0.384 |
| 11.8 | 0.048 | 0.053 | 0.002 | 25.4 | 0.398 |
| 12.0 | 0.048 | 0.051 | 0.002 | 25.9 | 0.406 |
| 12.2 | 0.048 | 0.057 | 0.002 | 26.9 | 0.422 |
| 12.4 | 0.053 | 0.059 | 0.002 | 29 | 0.455 |
| 12.6 | 0.062 | 0.060 | 0.002 | 31.5 | 0.495 |
| 12.8 | 0.058 | 0.060 | 0.002 | 34.6 | 0.544 |
| 13.0 | 0.079 | 0.082 | 0.002 | 37.9 | 0.597 |
| 13.2 | 0.079 | 0.076 | 0.002 | 37.2 | 0.586 |
| 13.4 | 0.050 | 0.051 | 0.001 | 33.4 | 0.525 |
| 13.6 | 0.063 | 0.075 | 0.001 | 31.6 | 0.496 |
| 13.8 | 0.061 | 0.061 | 0.001 | 29.1 | 0.457 |
| 14.0 | 0.046 | 0.042 | 0.001 | 22.1 | 0.348 |
| 14.2 | 0.015 | 0.016 | 0.000 | 15.3 | 0.242 |
| 14.4 | 0.013 | 0.006 | 0.000 | 18.2 | 0.29 |
| 14.6 | 0.070 | 0.028 | 0.002 | 30.4 | 0.487 |
| 14.8 | 0.100 | 0.038 | 0.003 | 37 | 0.592 |
| 15.0 | 0.043 | 0.015 | 0.001 | 34.9 | 0.559 |
| 15.2 | 0.060 | 0.017 | 0.002 | 39.6 | 0.635 |
| 15.4 | 0.113 | 0.035 | 0.003 | 52.9 | 0.848 |
| 15.6 | 0.138 | 0.046 | 0.003 | 60.2 | 0.965 |
| 15.8 | 0.111 | 0.039 | 0.003 | 54.4 | 0.871 |
| 16.0 | 0.072 | 0.024 | 0.002 | 43.1 | 0.691 |
| 16.2 | 0.060 | 0.019 | 0.001 | 37.9 | 0.607 |
| 16.4 | 0.072 | 0.022 | 0.001 | 42.5 | 0.681 |
| 16.6 | 0.115 | 0.035 | 0.002 | 49.8 | 0.799 |
| 16.8 | 0.108 | 0.032 | 0.002 | 48.4 | 0.776 |
| 17.0 | 0.061 | 0.017 | 0.001 | 40.4 | 0.648 |
| 17.2 | 0.064 | 0.016 | 0.001 | 38 | 0.61 |
| 17.4 | 0.081 | 0.020 | 0.001 | 43.6 | 0.7 |
| 17.6 | 0.112 | 0.026 | 0.002 | 48.4 | 0.778 |
| 17.8 | 0.093 | 0.021 | 0.001 | 45.2 | 0.726 |
| 18.0 | 0.057 | 0.012 | 0.001 | 40 | 0.644 |
| 18.2 | 0.079 | 0.014 | 0.001 | 42.4 | 0.682 |
| 18.4 | 0.106 | 0.018 | 0.002 | 47.1 | 0.757 |
| 18.6 | 0.094 | 0.015 | 0.001 | 45.8 | 0.737 |
| 18.8 | 0.066 | 0.010 | 0.001 | 42.7 | 0.688 |
| 19.0 | 0.088 | 0.011 | 0.001 | 44.5 | 0.717 |
| 19.2 | 0.103 | 0.012 | 0.001 | 46.6 | 0.752 |
| 19.4 | 0.080 | 0.008 | 0.001 | 45.4 | 0.733 |
| 19.6 | 0.085 | 0.007 | 0.001 | 45.3 | 0.731 |
| 19.8 | 0.097 | 0.007 | 0.001 | 46.5 | 0.75 |
| 20.0 | 0.087 | 0.005 | 0.001 | 46.5 | 0.751 |
| 20.2 | 0.091 | 0.004 | 0.001 | 46.3 | 0.748 |
| 20.4 | 0.092 | 0.003 | 0.001 | 44.9 | 0.726 |
| 20.6 | 0.084 | 0.002 | 0.001 | 39.2 | 0.634 |
| 20.8 | 0.059 | 0.001 | 0.001 | 28 | 0.453 |
| 21.0 | 0.022 | 0.000 | 0.000 | 14.8 | 0.239 |
| 21.2 | 0.003 | 0.000 | 0.000 | 5.32 | 0.086 |

The peaks at 1.5 keV are below. A peak's place in LAK is the energy that has the same share of the electrons above it.

| Phase | Binding energy (eV) | In LAK (eV) | Height (b/eV per atom) | Made of |
| --- | --- | --- | --- | --- |
| C | 4.5 ± 0.2 | 4.7 | 5.23 | C p 67%, C s 33% |
| C | 5.3 ± 0.2 | 5.5 | 7.91 | C p 51%, C s 49% |
| C | 6.8 ± 0.2 | 7.0 | 14.5 | C s 58%, C p 42% |
| C | 7.7 ± 0.2 | 7.9 | 17.8 | C s 77%, C p 23% |
| C | 9.0 ± 0.2 | 9.2 | 19.4 | C s 86%, C p 14% |
| C | 10.0 ± 0.2 | 10.2 | 25 | C s 90% |
| C | 10.8 ± 0.3 | 11.1 | 23.7 | C s 92% |
| C | 13.1 ± 0.3 | 13.4 | 38.3 | C s 96% |
| C | 14.8 ± 0.4 | 15.2 | 37 | C s 99% |
| C | 15.6 ± 0.4 | 16.0 | 60.2 | C s 99% |
| C | 16.7 ± 0.3 | 17.0 | 50.5 | C s 99% |
| C | 17.6 ± 0.3 | 17.9 | 48.4 | C s 99% |
| C | 18.5 ± 0.3 | 18.8 | 47.2 | C s 99% |
| C | 19.2 ± 0.4 | 19.6 | 46.6 | C s 100% |
| C | 19.9 ± 0.4 | 20.3 | 46.6 | C s 100% |

### Na3LiIn2, a competing phase

In r²SCAN, on a 5×5×5 mesh, the Fermi level is at 2.1616 eV. The settings and the last cycles are below, and then, as a sample of VASP's projections, those of the highest filled band at the first k-point. The atoms are 4 Li, 12 Na, 8 In, in that order.

```
ENCUT = 500
ISMEAR = 0
SIGMA = 0.1
METAGGA = R2SCAN
LORBIT = 1
RWIGS = 1.28 1.45 1.42

       N       E                     dE             d eps       ncg     rms          rms(c)
DAV:  10    -0.245591807496E+03    0.81099E-04   -0.13511E-05  1736   0.910E-02    0.514E-03
DAV:  11    -0.245591812862E+03   -0.53658E-05   -0.85879E-06  1712   0.778E-02
   1 F= -.24559181E+03 E0= -.24556909E+03  d E =-.454421E-01

band    98 # energy    1.63654992 # occ.  2.00000000
ion      s     py     pz     px    dxy    dyz    dz2    dxz  x2-y2  fy3x2   fxyz   fyz2    fz3   fxz2   fzx2    fx3    tot
    1  0.000  0.016  0.016  0.016  0.000  0.000  0.000  0.000  0.000  0.000  0.000  0.000  0.000  0.000  0.000  0.000  0.049
    2  0.000  0.002  0.001  0.002  0.000  0.000  0.000  0.000  0.000  0.000  0.000  0.000  0.000  0.000  0.000  0.000  0.006
    3  0.000  0.002  0.002  0.001  0.000  0.000  0.000  0.000  0.000  0.000  0.000  0.000  0.000  0.000  0.000  0.000  0.006
    4  0.000  0.001  0.002  0.002  0.000  0.000  0.000  0.000  0.000  0.000  0.000  0.000  0.000  0.000  0.000  0.000  0.006
    5  0.002  0.000  0.000  0.001  0.000  0.000  0.000  0.000  0.000  0.000  0.000  0.000  0.000  0.000  0.000  0.000  0.004
    6  0.002  0.000  0.001  0.000  0.000  0.000  0.000  0.000  0.000  0.000  0.000  0.000  0.000  0.000  0.000  0.000  0.004
    7  0.002  0.001  0.001  0.001  0.000  0.000  0.000  0.000  0.000  0.000  0.000  0.000  0.000  0.000  0.000  0.000  0.005
    8  0.002  0.001  0.001  0.001  0.000  0.000  0.000  0.000  0.000  0.000  0.000  0.000  0.000  0.000  0.000  0.000  0.005
    9  0.002  0.001  0.000  0.000  0.000  0.000  0.000  0.000  0.000  0.000  0.000  0.000  0.000  0.000  0.000  0.000  0.004
   10  0.002  0.001  0.001  0.001  0.000  0.000  0.000  0.000  0.000  0.000  0.000  0.000  0.000  0.000  0.000  0.000  0.005
   11  0.002  0.001  0.000  0.000  0.000  0.000  0.000  0.000  0.000  0.000  0.000  0.000  0.000  0.000  0.000  0.000  0.004
   12  0.002  0.000  0.001  0.000  0.000  0.000  0.000  0.000  0.000  0.000  0.000  0.000  0.000  0.000  0.000  0.000  0.004
   13  0.002  0.001  0.001  0.001  0.000  0.000  0.000  0.000  0.000  0.000  0.000  0.000  0.000  0.000  0.000  0.000  0.005
   14  0.002  0.001  0.001  0.001  0.000  0.000  0.000  0.000  0.000  0.000  0.000  0.000  0.000  0.000  0.000  0.000  0.005
   15  0.002  0.000  0.000  0.001  0.000  0.000  0.000  0.000  0.000  0.000  0.000  0.000  0.000  0.000  0.000  0.000  0.004
   16  0.002  0.001  0.001  0.001  0.000  0.000  0.000  0.000  0.000  0.000  0.000  0.000  0.000  0.000  0.000  0.000  0.005
   17  0.000  0.010  0.010  0.010  0.000  0.000  0.000  0.000  0.000  0.000  0.000  0.000  0.000  0.000  0.000  0.000  0.030
   18  0.000  0.001  0.031  0.001  0.000  0.000  0.002  0.000  0.000  0.000  0.000  0.000  0.000  0.000  0.000  0.000  0.036
   19  0.000  0.001  0.001  0.031  0.000  0.000  0.000  0.000  0.001  0.000  0.000  0.000  0.000  0.000  0.000  0.000  0.036
   20  0.000  0.031  0.001  0.001  0.000  0.000  0.000  0.000  0.001  0.000  0.000  0.000  0.000  0.000  0.000  0.000  0.036
   21  0.000  0.001  0.001  0.031  0.000  0.000  0.000  0.000  0.001  0.000  0.000  0.000  0.000  0.000  0.000  0.000  0.036
   22  0.000  0.031  0.001  0.001  0.000  0.000  0.000  0.000  0.001  0.000  0.000  0.000  0.000  0.000  0.000  0.000  0.036
   23  0.000  0.001  0.031  0.001  0.000  0.000  0.002  0.000  0.000  0.000  0.000  0.000  0.000  0.000  0.000  0.000  0.036
   24  0.000  0.010  0.010  0.010  0.000  0.000  0.000  0.000  0.000  0.000  0.000  0.000  0.000  0.000  0.000  0.000  0.030
tot    0.022  0.116  0.116  0.116  0.002  0.002  0.008  0.002  0.008  0.000  0.000  0.000  0.000  0.000  0.000  0.000  0.396
```

In LAK, on a 5×5×5 mesh, the Fermi level is at 2.2971 eV. The settings and the last cycles are below, and then, as a sample of VASP's projections, those of the highest filled band at the first k-point. The atoms are 4 Li, 12 Na, 8 In, in that order.

```
ENCUT = 500
ISMEAR = 0
SIGMA = 0.1
METAGGA = LAK
LORBIT = 1
RWIGS = 1.28 1.45 1.42

       N       E                     dE             d eps       ncg     rms          rms(c)
DAV:   8     0.200167381804E+03    0.44793E-03   -0.15510E-04  2832   0.267E-01    0.217E-02
DAV:   9     0.200167368862E+03   -0.12942E-04   -0.26792E-05  1808   0.127E-01
   1 F= 0.20016737E+03 E0= 0.20019108E+03  d E =-.474153E-01

band    98 # energy    1.76987614 # occ.  2.00000000
ion      s     py     pz     px    dxy    dyz    dz2    dxz  x2-y2  fy3x2   fxyz   fyz2    fz3   fxz2   fzx2    fx3    tot
    1  0.000  0.000  0.000  0.000  0.000  0.000  0.000  0.000  0.000  0.000  0.000  0.000  0.000  0.000  0.000  0.000  0.001
    2  0.000  0.015  0.016  0.014  0.000  0.000  0.000  0.000  0.000  0.000  0.000  0.000  0.000  0.000  0.000  0.000  0.045
    3  0.000  0.002  0.005  0.004  0.000  0.000  0.000  0.000  0.000  0.000  0.000  0.000  0.000  0.000  0.000  0.000  0.011
    4  0.000  0.004  0.005  0.003  0.000  0.000  0.000  0.000  0.000  0.000  0.000  0.000  0.000  0.000  0.000  0.000  0.012
    5  0.001  0.001  0.001  0.000  0.000  0.000  0.000  0.000  0.000  0.000  0.000  0.000  0.000  0.000  0.000  0.000  0.004
    6  0.004  0.000  0.002  0.000  0.000  0.000  0.001  0.000  0.000  0.000  0.000  0.000  0.000  0.000  0.000  0.000  0.007
    7  0.004  0.000  0.002  0.000  0.000  0.000  0.001  0.000  0.000  0.000  0.000  0.000  0.000  0.000  0.000  0.000  0.008
    8  0.001  0.001  0.000  0.000  0.000  0.000  0.000  0.000  0.000  0.000  0.000  0.000  0.000  0.000  0.000  0.000  0.003
    9  0.001  0.000  0.001  0.001  0.000  0.000  0.000  0.000  0.000  0.000  0.000  0.000  0.000  0.000  0.000  0.000  0.004
   10  0.001  0.000  0.000  0.001  0.000  0.000  0.000  0.000  0.000  0.000  0.000  0.000  0.000  0.000  0.000  0.000  0.003
   11  0.001  0.000  0.001  0.001  0.000  0.000  0.000  0.000  0.000  0.000  0.000  0.000  0.000  0.000  0.000  0.000  0.004
   12  0.004  0.000  0.002  0.000  0.000  0.000  0.001  0.000  0.000  0.000  0.000  0.000  0.000  0.000  0.000  0.000  0.007
   13  0.004  0.000  0.002  0.000  0.000  0.000  0.001  0.000  0.000  0.000  0.000  0.000  0.000  0.000  0.000  0.000  0.008
   14  0.001  0.000  0.000  0.001  0.000  0.000  0.000  0.000  0.000  0.000  0.000  0.000  0.000  0.000  0.000  0.000  0.003
   15  0.001  0.001  0.001  0.000  0.000  0.000  0.000  0.000  0.000  0.000  0.000  0.000  0.000  0.000  0.000  0.000  0.004
   16  0.001  0.001  0.000  0.000  0.000  0.000  0.000  0.000  0.000  0.000  0.000  0.000  0.000  0.000  0.000  0.000  0.003
   17  0.000  0.006  0.022  0.005  0.000  0.000  0.002  0.000  0.000  0.000  0.000  0.000  0.000  0.000  0.000  0.000  0.036
   18  0.000  0.013  0.002  0.014  0.000  0.000  0.000  0.000  0.000  0.000  0.000  0.000  0.000  0.000  0.000  0.000  0.029
   19  0.000  0.029  0.003  0.000  0.000  0.000  0.001  0.000  0.001  0.000  0.000  0.000  0.000  0.000  0.000  0.000  0.034
   20  0.000  0.000  0.003  0.029  0.000  0.000  0.001  0.000  0.001  0.000  0.000  0.000  0.000  0.000  0.000  0.000  0.034
   21  0.000  0.029  0.003  0.000  0.000  0.000  0.001  0.000  0.001  0.000  0.000  0.000  0.000  0.000  0.000  0.000  0.034
   22  0.000  0.000  0.003  0.029  0.000  0.000  0.001  0.000  0.001  0.000  0.000  0.000  0.000  0.000  0.000  0.000  0.034
   23  0.000  0.013  0.002  0.014  0.000  0.000  0.000  0.000  0.000  0.000  0.000  0.000  0.000  0.000  0.000  0.000  0.029
   24  0.000  0.006  0.022  0.005  0.000  0.000  0.002  0.000  0.000  0.000  0.000  0.000  0.000  0.000  0.000  0.000  0.036
tot    0.023  0.124  0.096  0.125  0.003  0.002  0.012  0.002  0.004  0.000  0.000  0.001  0.001  0.001  0.000  0.000  0.394
```

The filled states of r²SCAN, per eV and atom, summed from VASP's projections with a Gaussian of standard deviation 0.15 eV, and the two spectra in barns per eV and atom, are below. Rows with next to no filled states are left out.

| Binding energy (eV) | Li s | Li p | Na s | Na p | Na d | In s | In p | In d | At 1.5 keV | At 6 keV |
| --- | --- | --- | --- | --- | --- | --- | --- | --- | --- | --- |
| -0.4 | 0.000 | 0.000 | 0.000 | 0.000 | 0.000 | 0.000 | 0.000 | 0.000 | 4.3 | 0.184 |
| -0.2 | 0.000 | 0.001 | 0.002 | 0.002 | 0.001 | 0.002 | 0.006 | 0.000 | 13.1 | 0.56 |
| 0.0 | 0.001 | 0.003 | 0.005 | 0.006 | 0.002 | 0.007 | 0.019 | 0.001 | 26.6 | 1.12 |
| 0.2 | 0.001 | 0.005 | 0.006 | 0.007 | 0.002 | 0.006 | 0.027 | 0.001 | 44.1 | 1.82 |
| 0.4 | 0.001 | 0.010 | 0.008 | 0.012 | 0.002 | 0.005 | 0.052 | 0.002 | 71 | 2.89 |
| 0.6 | 0.003 | 0.018 | 0.012 | 0.021 | 0.004 | 0.008 | 0.100 | 0.003 | 104 | 4.2 |
| 0.8 | 0.006 | 0.021 | 0.017 | 0.025 | 0.005 | 0.010 | 0.130 | 0.004 | 121 | 4.92 |
| 1.0 | 0.006 | 0.014 | 0.017 | 0.019 | 0.004 | 0.010 | 0.096 | 0.003 | 113 | 4.63 |
| 1.2 | 0.007 | 0.009 | 0.017 | 0.014 | 0.003 | 0.013 | 0.070 | 0.002 | 98.6 | 4.09 |
| 1.4 | 0.009 | 0.008 | 0.018 | 0.013 | 0.002 | 0.013 | 0.064 | 0.002 | 97.8 | 4.07 |
| 1.6 | 0.013 | 0.011 | 0.032 | 0.018 | 0.003 | 0.017 | 0.093 | 0.003 | 107 | 4.43 |
| 1.8 | 0.013 | 0.011 | 0.038 | 0.017 | 0.003 | 0.015 | 0.091 | 0.003 | 106 | 4.33 |
| 2.0 | 0.010 | 0.007 | 0.033 | 0.012 | 0.002 | 0.009 | 0.067 | 0.002 | 88.5 | 3.56 |
| 2.2 | 0.007 | 0.004 | 0.028 | 0.009 | 0.001 | 0.006 | 0.049 | 0.001 | 64.8 | 2.57 |
| 2.4 | 0.003 | 0.002 | 0.019 | 0.005 | 0.000 | 0.003 | 0.030 | 0.001 | 41.6 | 1.64 |
| 2.6 | 0.001 | 0.000 | 0.009 | 0.002 | 0.000 | 0.002 | 0.013 | 0.000 | 22.5 | 0.883 |
| 2.8 | 0.000 | 0.000 | 0.004 | 0.001 | 0.000 | 0.001 | 0.005 | 0.000 | 10 | 0.392 |
| 3.0 | 0.000 | 0.000 | 0.001 | 0.000 | 0.000 | 0.000 | 0.001 | 0.000 | 3.63 | 0.141 |
| 4.0 | 0.000 | 0.000 | 0.000 | 0.000 | 0.000 | 0.001 | 0.000 | 0.000 | 13.4 | 0.837 |
| 4.2 | 0.000 | 0.001 | 0.000 | 0.001 | 0.000 | 0.020 | 0.002 | 0.000 | 49.6 | 3.11 |
| 4.4 | 0.001 | 0.004 | 0.002 | 0.006 | 0.002 | 0.124 | 0.009 | 0.002 | 110 | 6.88 |
| 4.6 | 0.003 | 0.007 | 0.005 | 0.010 | 0.002 | 0.193 | 0.015 | 0.004 | 161 | 9.99 |
| 4.8 | 0.004 | 0.007 | 0.010 | 0.009 | 0.002 | 0.181 | 0.016 | 0.004 | 178 | 11 |
| 5.0 | 0.006 | 0.008 | 0.016 | 0.008 | 0.001 | 0.182 | 0.017 | 0.003 | 168 | 10.3 |
| 5.2 | 0.006 | 0.006 | 0.016 | 0.005 | 0.001 | 0.138 | 0.013 | 0.003 | 132 | 8.09 |
| 5.4 | 0.003 | 0.003 | 0.011 | 0.002 | 0.000 | 0.075 | 0.007 | 0.001 | 80.9 | 4.93 |
| 5.6 | 0.001 | 0.001 | 0.003 | 0.000 | 0.000 | 0.015 | 0.002 | 0.000 | 34.9 | 2.12 |
| 5.8 | 0.000 | 0.000 | 0.000 | 0.000 | 0.000 | 0.001 | 0.000 | 0.000 | 9.67 | 0.587 |
| 7.2 | 0.000 | 0.000 | 0.000 | 0.000 | 0.000 | 0.005 | 0.000 | 0.000 | 20.4 | 1.29 |
| 7.4 | 0.001 | 0.002 | 0.000 | 0.001 | 0.000 | 0.046 | 0.004 | 0.001 | 54.6 | 3.46 |
| 7.6 | 0.005 | 0.005 | 0.002 | 0.002 | 0.000 | 0.123 | 0.010 | 0.002 | 88 | 5.59 |
| 7.8 | 0.006 | 0.003 | 0.003 | 0.002 | 0.000 | 0.120 | 0.009 | 0.001 | 87.1 | 5.53 |
| 8.0 | 0.003 | 0.001 | 0.002 | 0.001 | 0.000 | 0.044 | 0.003 | 0.001 | 53 | 3.37 |
| 8.2 | 0.000 | 0.000 | 0.000 | 0.000 | 0.000 | 0.004 | 0.000 | 0.000 | 19.5 | 1.24 |
| 14.0 | 0.000 | 0.000 | 0.000 | 0.000 | 0.000 | 0.000 | 0.000 | 0.001 | 391 | 4.93 |
| 14.2 | 0.000 | 0.000 | 0.000 | 0.000 | 0.000 | 0.000 | 0.000 | 0.083 | 2090 | 26.3 |
| 14.4 | 0.000 | 0.000 | 0.000 | 0.000 | 0.000 | 0.000 | 0.000 | 1.302 | 6500 | 82 |
| 14.6 | 0.000 | 0.000 | 0.000 | 0.000 | 0.000 | 0.001 | 0.000 | 4.925 | 12100 | 152 |
| 14.8 | 0.001 | 0.001 | 0.000 | 0.000 | 0.000 | 0.001 | 0.000 | 6.052 | 13800 | 173 |
| 15.0 | 0.000 | 0.000 | 0.000 | 0.000 | 0.000 | 0.002 | 0.001 | 3.190 | 9750 | 123 |
| 15.2 | 0.000 | 0.000 | 0.000 | 0.000 | 0.000 | 0.000 | 0.000 | 0.560 | 4290 | 54.1 |
| 15.4 | 0.000 | 0.000 | 0.000 | 0.000 | 0.000 | 0.000 | 0.000 | 0.023 | 1140 | 14.4 |
| 25.2 | 0.000 | 0.000 | 0.000 | 0.002 | 0.000 | 0.000 | 0.000 | 0.000 | 103 | 0.664 |
| 25.4 | 0.000 | 0.000 | 0.000 | 0.165 | 0.000 | 0.000 | 0.000 | 0.000 | 505 | 3.27 |
| 25.6 | 0.000 | 0.000 | 0.000 | 2.693 | 0.000 | 0.000 | 0.000 | 0.000 | 1350 | 8.72 |
| 25.8 | 0.000 | 0.000 | 0.000 | 7.706 | 0.000 | 0.000 | 0.000 | 0.000 | 1950 | 12.6 |
| 26.0 | 0.000 | 0.000 | 0.000 | 3.910 | 0.000 | 0.000 | 0.000 | 0.000 | 1540 | 9.94 |
| 26.2 | 0.000 | 0.000 | 0.000 | 0.354 | 0.000 | 0.000 | 0.000 | 0.000 | 657 | 4.25 |
| 26.4 | 0.000 | 0.000 | 0.000 | 0.006 | 0.000 | 0.000 | 0.000 | 0.000 | 153 | 0.989 |

The peaks at 1.5 keV are below. A peak's place in LAK is the energy that has the same share of the electrons above it.

| Phase | Binding energy (eV) | In LAK (eV) | Height (b/eV per atom) | Made of |
| --- | --- | --- | --- | --- |
| Na3LiIn2 | 0.8 ± <0.1 | 0.8 | 121 | In p 79% |
| Na3LiIn2 | 1.7 ± <0.1 | 1.7 | 109 | In p 69%, In s 11%, Na s 11% |
| Na3LiIn2 | 4.8 ± 0.1 | 4.7 | 178 | In s 84% |
| Na3LiIn2 | 7.7 ± 0.1 | 7.8 | 93 | In s 87% |
| Na3LiIn2 | 14.8 ± 0.3 | 15.1 | 13800 | In d 100% |
| Na3LiIn2 | 25.8 ± 0.2 | 26.0 | 1950 | Na p 100% |

### Li3In2, a competing phase

In r²SCAN, on a 10×10×8 mesh, the Fermi level is at 3.5272 eV. The settings and the last cycles are below, and then, as a sample of VASP's projections, those of the highest filled band at the first k-point. The atoms are 3 Li, 2 In, in that order.

```
ENCUT = 500
ISMEAR = 0
SIGMA = 0.1
METAGGA = R2SCAN
LORBIT = 1
RWIGS = 1.28 1.42

       N       E                     dE             d eps       ncg     rms          rms(c)
DAV:   8    -0.594936565445E+02   -0.70567E-05   -0.12380E-06  9792   0.550E-02    0.234E-03
DAV:   9    -0.594936606277E+02   -0.40831E-05   -0.69392E-07  9360   0.368E-02
   1 F= -.59493661E+02 E0= -.59491422E+02  d E =-.447634E-02

band    16 # energy    2.69451281 # occ.  2.00000000
ion      s     py     pz     px    dxy    dyz    dz2    dxz  x2-y2  fy3x2   fxyz   fyz2    fz3   fxz2   fzx2    fx3    tot
    1  0.017  0.000  0.062  0.000  0.000  0.000  0.000  0.000  0.000  0.000  0.000  0.000  0.000  0.000  0.000  0.000  0.079
    2  0.017  0.000  0.062  0.000  0.000  0.000  0.000  0.000  0.000  0.000  0.000  0.000  0.000  0.000  0.000  0.000  0.079
    3  0.034  0.000  0.000  0.000  0.000  0.000  0.009  0.000  0.000  0.000  0.000  0.000  0.000  0.000  0.000  0.000  0.043
    4  0.008  0.000  0.083  0.000  0.000  0.000  0.011  0.000  0.000  0.000  0.000  0.000  0.000  0.000  0.000  0.000  0.103
    5  0.008  0.000  0.083  0.000  0.000  0.000  0.011  0.000  0.000  0.000  0.000  0.000  0.000  0.000  0.000  0.000  0.103
tot    0.085  0.000  0.290  0.000  0.000  0.000  0.031  0.000  0.000  0.000  0.000  0.000  0.001  0.000  0.000  0.000  0.408
```

In LAK, on a 10×10×8 mesh, the Fermi level is at 3.7185 eV. The settings and the last cycles are below, and then, as a sample of VASP's projections, those of the highest filled band at the first k-point. The atoms are 3 Li, 2 In, in that order.

```
ENCUT = 500
ISMEAR = 0
SIGMA = 0.1
METAGGA = LAK
LORBIT = 1
RWIGS = 1.28 1.42

       N       E                     dE             d eps       ncg     rms          rms(c)
DAV:   6     0.437856803195E+02    0.21726E-04   -0.33695E-05 13064   0.188E-01    0.187E-02
DAV:   7     0.437856811617E+02    0.84224E-06   -0.80334E-06 10828   0.115E-01
   1 F= 0.43785681E+02 E0= 0.43787875E+02  d E =-.438697E-02

band    16 # energy    2.84042386 # occ.  2.00000000
ion      s     py     pz     px    dxy    dyz    dz2    dxz  x2-y2  fy3x2   fxyz   fyz2    fz3   fxz2   fzx2    fx3    tot
    1  0.017  0.000  0.065  0.000  0.000  0.000  0.000  0.000  0.000  0.000  0.000  0.000  0.000  0.000  0.000  0.000  0.082
    2  0.017  0.000  0.065  0.000  0.000  0.000  0.000  0.000  0.000  0.000  0.000  0.000  0.000  0.000  0.000  0.000  0.082
    3  0.035  0.000  0.000  0.000  0.000  0.000  0.009  0.000  0.000  0.000  0.000  0.000  0.000  0.000  0.000  0.000  0.044
    4  0.008  0.000  0.078  0.000  0.000  0.000  0.011  0.000  0.000  0.000  0.000  0.000  0.000  0.000  0.000  0.000  0.098
    5  0.008  0.000  0.078  0.000  0.000  0.000  0.011  0.000  0.000  0.000  0.000  0.000  0.000  0.000  0.000  0.000  0.098
tot    0.085  0.000  0.286  0.000  0.000  0.000  0.031  0.000  0.000  0.000  0.000  0.000  0.001  0.000  0.000  0.000  0.404
```

The filled states of r²SCAN, per eV and atom, summed from VASP's projections with a Gaussian of standard deviation 0.15 eV, and the two spectra in barns per eV and atom, are below. Rows with next to no filled states are left out.

| Binding energy (eV) | Li s | Li p | In s | In p | In d | At 1.5 keV | At 6 keV |
| --- | --- | --- | --- | --- | --- | --- | --- |
| -0.4 | 0.000 | 0.000 | 0.000 | 0.000 | 0.000 | 4 | 0.159 |
| -0.2 | 0.000 | 0.002 | 0.001 | 0.005 | 0.000 | 14.6 | 0.584 |
| 0.0 | 0.002 | 0.011 | 0.003 | 0.026 | 0.002 | 34.9 | 1.4 |
| 0.2 | 0.004 | 0.021 | 0.008 | 0.051 | 0.004 | 58.3 | 2.34 |
| 0.4 | 0.006 | 0.028 | 0.009 | 0.065 | 0.004 | 75.8 | 3.03 |
| 0.6 | 0.008 | 0.036 | 0.009 | 0.072 | 0.005 | 84.3 | 3.36 |
| 0.8 | 0.008 | 0.034 | 0.007 | 0.074 | 0.005 | 86.8 | 3.44 |
| 1.0 | 0.008 | 0.032 | 0.005 | 0.072 | 0.004 | 90.7 | 3.62 |
| 1.2 | 0.012 | 0.041 | 0.007 | 0.089 | 0.005 | 101 | 4.07 |
| 1.4 | 0.014 | 0.046 | 0.011 | 0.103 | 0.005 | 111 | 4.51 |
| 1.6 | 0.016 | 0.045 | 0.012 | 0.100 | 0.005 | 111 | 4.56 |
| 1.8 | 0.016 | 0.042 | 0.009 | 0.092 | 0.004 | 104 | 4.29 |
| 2.0 | 0.018 | 0.036 | 0.010 | 0.083 | 0.003 | 94.5 | 3.94 |
| 2.2 | 0.020 | 0.027 | 0.012 | 0.069 | 0.003 | 86.4 | 3.66 |
| 2.4 | 0.022 | 0.022 | 0.016 | 0.064 | 0.003 | 81.1 | 3.51 |
| 2.6 | 0.023 | 0.020 | 0.018 | 0.060 | 0.003 | 76.9 | 3.39 |
| 2.8 | 0.025 | 0.017 | 0.016 | 0.056 | 0.002 | 71.9 | 3.21 |
| 3.0 | 0.028 | 0.016 | 0.016 | 0.054 | 0.002 | 63.6 | 2.91 |
| 3.2 | 0.016 | 0.010 | 0.020 | 0.032 | 0.001 | 50.2 | 2.43 |
| 3.4 | 0.005 | 0.005 | 0.021 | 0.011 | 0.001 | 36.7 | 1.93 |
| 3.6 | 0.003 | 0.004 | 0.022 | 0.007 | 0.001 | 30.4 | 1.72 |
| 3.8 | 0.003 | 0.004 | 0.023 | 0.006 | 0.001 | 33.4 | 1.95 |
| 4.0 | 0.004 | 0.006 | 0.038 | 0.010 | 0.001 | 44 | 2.59 |
| 4.2 | 0.006 | 0.008 | 0.051 | 0.013 | 0.001 | 56.5 | 3.32 |
| 4.4 | 0.010 | 0.009 | 0.057 | 0.015 | 0.002 | 66.8 | 3.93 |
| 4.6 | 0.012 | 0.010 | 0.064 | 0.017 | 0.002 | 75 | 4.42 |
| 4.8 | 0.010 | 0.010 | 0.073 | 0.018 | 0.002 | 79.9 | 4.72 |
| 5.0 | 0.007 | 0.009 | 0.073 | 0.018 | 0.002 | 78.4 | 4.65 |
| 5.2 | 0.005 | 0.007 | 0.061 | 0.014 | 0.002 | 71.3 | 4.25 |
| 5.4 | 0.005 | 0.007 | 0.059 | 0.013 | 0.001 | 61 | 3.65 |
| 5.6 | 0.004 | 0.006 | 0.047 | 0.009 | 0.001 | 44.9 | 2.7 |
| 5.8 | 0.001 | 0.002 | 0.013 | 0.002 | 0.000 | 27.6 | 1.67 |
| 6.0 | 0.000 | 0.001 | 0.012 | 0.001 | 0.000 | 23.8 | 1.45 |
| 6.2 | 0.001 | 0.004 | 0.033 | 0.004 | 0.001 | 37 | 2.27 |
| 6.4 | 0.002 | 0.007 | 0.058 | 0.006 | 0.002 | 58.9 | 3.63 |
| 6.6 | 0.003 | 0.009 | 0.086 | 0.008 | 0.002 | 78.8 | 4.87 |
| 6.8 | 0.006 | 0.010 | 0.098 | 0.009 | 0.002 | 87.1 | 5.41 |
| 7.0 | 0.006 | 0.008 | 0.083 | 0.007 | 0.002 | 82.4 | 5.14 |
| 7.2 | 0.006 | 0.006 | 0.071 | 0.005 | 0.001 | 74.3 | 4.67 |
| 7.4 | 0.007 | 0.005 | 0.074 | 0.005 | 0.001 | 69.5 | 4.4 |
| 7.6 | 0.007 | 0.005 | 0.070 | 0.004 | 0.001 | 66.2 | 4.23 |
| 7.8 | 0.007 | 0.004 | 0.067 | 0.003 | 0.001 | 62.3 | 4.01 |
| 8.0 | 0.008 | 0.003 | 0.066 | 0.003 | 0.001 | 55.9 | 3.62 |
| 8.2 | 0.007 | 0.002 | 0.051 | 0.002 | 0.000 | 44.4 | 2.89 |
| 8.4 | 0.005 | 0.001 | 0.033 | 0.001 | 0.000 | 29.3 | 1.92 |
| 8.6 | 0.002 | 0.000 | 0.013 | 0.000 | 0.000 | 15 | 0.986 |
| 8.8 | 0.000 | 0.000 | 0.002 | 0.000 | 0.000 | 5.44 | 0.359 |
| 14.2 | 0.000 | 0.000 | 0.000 | 0.000 | 0.028 | 1270 | 16 |
| 14.4 | 0.000 | 0.000 | 0.000 | 0.000 | 0.655 | 4600 | 58 |
| 14.6 | 0.001 | 0.001 | 0.001 | 0.001 | 3.481 | 10200 | 128 |
| 14.8 | 0.001 | 0.002 | 0.003 | 0.002 | 5.856 | 14500 | 183 |
| 15.0 | 0.001 | 0.002 | 0.003 | 0.002 | 5.491 | 14200 | 179 |
| 15.2 | 0.001 | 0.001 | 0.002 | 0.002 | 3.136 | 9550 | 121 |
| 15.4 | 0.000 | 0.000 | 0.000 | 0.000 | 0.666 | 4300 | 54.2 |
| 15.6 | 0.000 | 0.000 | 0.000 | 0.000 | 0.034 | 1220 | 15.3 |

The peaks at 1.5 keV are below. A peak's place in LAK is the energy that has the same share of the electrons above it.

| Phase | Binding energy (eV) | In LAK (eV) | Height (b/eV per atom) | Made of |
| --- | --- | --- | --- | --- |
| Li3In2 | 1.5 ± 0.1 | 1.6 | 112 | In p 78%, In d 13% |
| Li3In2 | 4.9 ± <0.1 | 4.9 | 80.1 | In s 73%, In p 19% |
| Li3In2 | 6.8 ± 0.1 | 6.9 | 87.1 | In s 84% |
| Li3In2 | 14.9 ± 0.3 | 15.2 | 15000 | In d 100% |

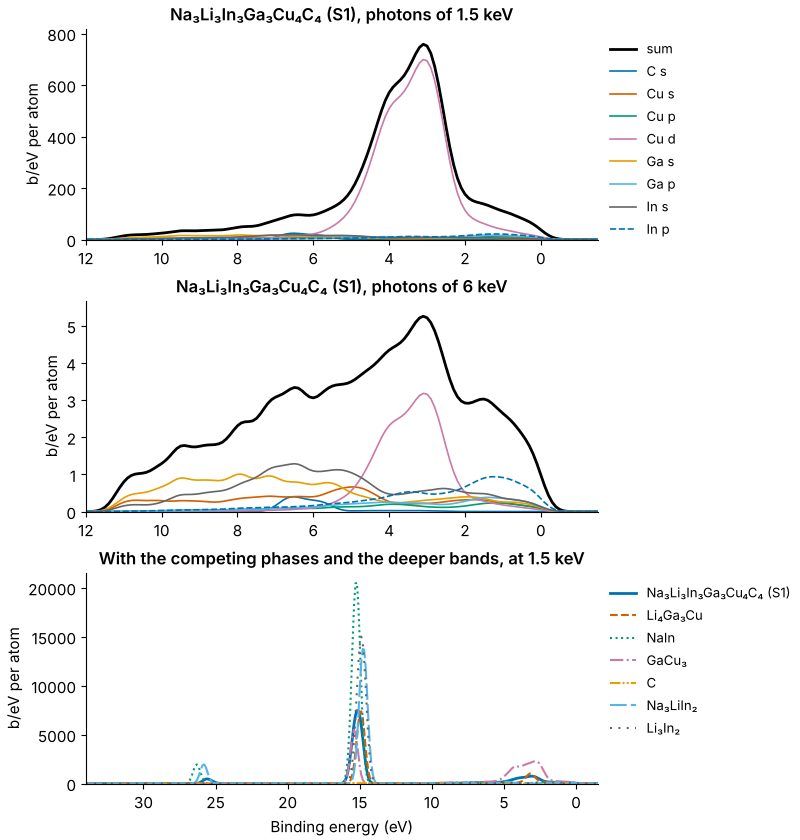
The valence photoemission of Na3Li3In3Ga3Cu4C4 (S1) in r²SCAN without spin–orbit coupling, by orbital at two photon energies, and beside its competing phases. Each crystal's energies are counted from its own valence top, or Fermi level if it has no gap, and lines are drawn 0.6 eV wide. The first two panels are scaled to the upper band, so a deeper peak may run off them.

### Wall times

Each is the whole time from the start to the converged result. Like runs can differ several times over from one machine to another.

```
VASP, r²SCAN, valence states, Na3Li3In3Ga3Cu4C4 (S1), 60 atoms, 500 eV, 6×4×2 k-points: 156.9 min on 60 virtual CPU cores (AMD EPYC)
VASP, LAK, valence states, Na3Li3In3Ga3Cu4C4 (S1), 60 atoms, 500 eV, 6×4×2 k-points: 109.6 min on 16 virtual CPU cores (AMD EPYC)
VASP, r²SCAN, valence states, Li4Ga3Cu, 8 atoms, 500 eV, 9×9×6 k-points: 1.4 min on 16 virtual CPU cores (AMD EPYC)
VASP, LAK, valence states, Li4Ga3Cu, 8 atoms, 500 eV, 9×9×6 k-points: 1.1 min on 16 virtual CPU cores (AMD EPYC)
VASP, r²SCAN, valence states, NaIn, 4 atoms, 500 eV, 9×9×9 k-points: 0.33 min on 16 virtual CPU cores (AMD EPYC)
VASP, LAK, valence states, NaIn, 4 atoms, 500 eV, 9×9×9 k-points: 0.58 min on 16 virtual CPU cores (AMD EPYC)
VASP, r²SCAN, valence states, GaCu3, 8 atoms, 500 eV, 9×8×7 k-points: 1.4 min on 16 virtual CPU cores (AMD EPYC)
VASP, LAK, valence states, GaCu3, 8 atoms, 500 eV, 9×8×7 k-points: 1.6 min on 16 virtual CPU cores (AMD EPYC)
VASP, r²SCAN, valence states, C, 4 atoms, 500 eV, 17×17×6 k-points: 0.23 min on 16 virtual CPU cores (AMD EPYC)
VASP, LAK, valence states, C, 4 atoms, 500 eV, 17×17×6 k-points: 0.18 min on 16 virtual CPU cores (AMD EPYC)
VASP, r²SCAN, valence states, Na3LiIn2, 24 atoms, 500 eV, 5×5×5 k-points: 5.8 min on 16 virtual CPU cores (Intel(R) Xeon(R) Processor @ 2.80GHz)
VASP, LAK, valence states, Na3LiIn2, 24 atoms, 500 eV, 5×5×5 k-points: 6.8 min on 16 virtual CPU cores (AMD EPYC)
VASP, r²SCAN, valence states, Li3In2, 5 atoms, 500 eV, 10×10×8 k-points: 1.6 min on 16 virtual CPU cores (AMD EPYC)
VASP, LAK, valence states, Li3In2, 5 atoms, 500 eV, 10×10×8 k-points: 1.3 min on 16 virtual CPU cores (AMD EPYC)
```

## Native point defects in polymorph S1 of Na₃Li₃In₃Ga₃Cu₄C₄

### The set-up

The host is state S1. Its space group is P1, with 60 atoms in its smallest cell.

Each defect is put in a supercell of 120 atoms, whose edges are 10.12, 12.24 and 17.65 Å and whose angles are 91.9°, 96.4° and 112.1°. A defect lies 10.12 Å from its nearest image. The supercell's vectors are the rows (−1, −1, 0), (−1, 1, 0) and (0, 0, −1) in the small cell's. The cell is held at the perfect crystal's size and shape, as suits a dilute defect, and all the atoms move, with no symmetry imposed.

The energies are from VASP in r²SCAN+rVV10, with plane waves to 420 eV and lighter PAW datasets than the crystal's own relaxation had, as is usual for supercells. The supercell's k-mesh is 3×2×2, with a Gaussian smearing of 0.1 eV. The atoms are relaxed on it. A mesh with one more point along each axis then gives the energies that are used, and the difference measures their error. VASP's output for the small cell, with these settings, ended as follows.

```
       N       E                     dE             d eps       ncg     rms          rms(c)
...
DAV:   5    -0.596328259567E+03   -0.17807E-02   -0.11590E-01 22890   0.306E+00    0.216E+00
DAV:   6    -0.596328410495E+03   -0.15093E-03   -0.44574E-02 20670   0.297E+00    0.533E-01
DAV:   7    -0.596327084888E+03    0.13256E-02   -0.27839E-02 20190   0.264E+00    0.245E-01
DAV:   8    -0.596327190020E+03   -0.10513E-03   -0.98685E-03 28725   0.984E-01    0.241E-01
DAV:   9    -0.596327146117E+03    0.43902E-04   -0.22649E-03 23625   0.348E-01    0.132E-01
DAV:  10    -0.596326983275E+03    0.16284E-03   -0.65251E-04 21825   0.133E-01    0.390E-02
DAV:  11    -0.596327021774E+03   -0.38499E-04   -0.12355E-04 16320   0.109E-01    0.281E-02
DAV:  12    -0.596326993774E+03    0.28000E-04   -0.32303E-05  9705   0.653E-02
   1 F= -.59632699E+03 E0= -.59630372E+03  d E =-.465439E-01

  free  energy   TOTEN  =      -596.32699377 eV
  energy  without entropy=     -596.28044991  energy(sigma->0) =     -596.30372184
```

The perfect supercell's runs took 179 min of wall time on 16 CPU cores. VASP's last iterations for it, and its energy in eV, were these.

```
       N       E                     dE             d eps       ncg     rms          rms(c)
DAV:   1    -0.119278214587E+04   -0.11928E+04   -0.22319E+00 14072   0.362E+00    0.112E+00
DAV:   2    -0.119276899024E+04    0.13156E-01   -0.19241E-01 16552   0.532E+00    0.867E-01
DAV:   3    -0.119275708481E+04    0.11905E-01   -0.38058E-02 12984   0.314E+00    0.541E-01
DAV:   4    -0.119275884261E+04   -0.17578E-02   -0.23410E-02 11728   0.109E+00    0.311E-01
DAV:   5    -0.119275901301E+04   -0.17040E-03   -0.61843E-03 11176   0.686E-01    0.104E-01
DAV:   6    -0.119275904127E+04   -0.28264E-04   -0.16613E-03  9152   0.313E-01
   1 F= -.11927590E+04 E0= -.11927242E+04  d E =-.697774E-01

  free  energy   TOTEN  =     -1192.75904127 eV
  energy  without entropy=    -1192.68926389  energy(sigma->0) =    -1192.72415258
```

With the second sampling of k, which measures the error of the first, it gave this.

```
   1 F= -.11927093E+04 E0= -.11926646E+04  d E =-.893633E-01
```

With these settings the largest force in the small cell was 0.430 eV/Å, so its atoms were relaxed again, which left 0.080 eV/Å on a 6×4×2 mesh. All the work on the small cell took 140 min of wall time on 60 CPU cores. The perfect supercell's energy is −1192.7242 eV, or −9.9394 eV per atom, against −596.3037/60 = −9.9384 from the small cell on that mesh. On the denser mesh the supercell's is −1192.6646 eV, which is the one that the defects are compared with. The runs have no spin.

A defect's formation energy is

E_f = E_defect − E_perfect − Σ n_i μ_i,

where n_i atoms of element i are added from a reservoir at the chemical potential μ_i. With no gap to speak of in these runs, the electrons screen any charge, so only neutral cells are needed.

### The chemical potentials

The potentials must add up to the crystal's energy, and mustn't be so high that another phase would grow instead. From the competing phases that the structure search had relaxed in its learned potential, those that bound this region were picked, with the pure elements, and calculated with the supercells' settings. Each takes the form that that potential puts lowest at 0 K, or a nearly equal one, so molecular elements are solids or lone molecules with no thermal energy. A phase marked as estimated was too large, didn't finish or ended in a false electronic state, and keeps the height that the learned potential gives it against the calculated ones. A phase whose cell had already been relaxed in DFT, for the crystal's stability, keeps that cell, and only its atoms move.

VASP's last line for each phase is this, with the cell that it's for.

```
Cu36Ga16        1 F= -.56268164E+03 E0= -.56267002E+03  d E =-.232443E-01
Li2Ga2          1 F= -.28149016E+02 E0= -.28147367E+02  d E =-.329872E-02
Li5In4          1 F= -.10380799E+03 E0= -.10380455E+03  d E =-.687820E-02
Li3In2          1 F= -.53232664E+02 E0= -.53229160E+02  d E =-.700824E-02
Li2In2          1 F= -.50477759E+02 E0= -.50475514E+02  d E =-.449120E-02
Na2In2          1 F= -.52016552E+02 E0= -.52014258E+02  d E =-.458732E-02
Li26Cu12Ga42    1 F= -.67502762E+03 E0= -.67498217E+03  d E =-.909083E-01
Na16In8         1 F= -.23438349E+03 E0= -.23438027E+03  d E =-.644540E-02
Li2C2           1 F= -.24647854E+02 E0= -.24647854E+02  d E =-.303049E-22
In1             1 F= -.22216756E+02 E0= -.22215514E+02  d E =-.248392E-02
Na8             1 F= -.26238242E+02 E0= -.26223713E+02  d E =-.290588E-01
Li4             1 F= -.92860598E+01 E0= -.92821023E+01  d E =-.791509E-02
Ga4             1 F= -.44131874E+02 E0= -.44129737E+02  d E =-.427402E-02
Cu1             1 F= -.10534653E+02 E0= -.10533900E+02  d E =-.150735E-02
Cu6Ga2          1 F= -.86226974E+02 E0= -.86221345E+02  d E =-.112585E-01
Li5Ga4          1 F= -.58995258E+02 E0= -.58991911E+02  d E =-.669409E-02
Li10In12        1 F= -.29767794E+03 E0= -.29767211E+03  d E =-.116544E-01
Na2In4          1 F= -.96811396E+02 E0= -.96807382E+02  d E =-.802753E-02
Li1Ga6Cu6       1 F= -.13390335E+03 E0= -.13389507E+03  d E =-.165653E-01
Li4Cu1Ga3       1 F= -.55586418E+02 E0= -.55581720E+02  d E =-.939589E-02
Na1Ga6Cu6       1 F= -.13460356E+03 E0= -.13459514E+03  d E =-.168373E-01
Li4Na12In8      1 F= -.23177153E+03 E0= -.23174961E+03  d E =-.438315E-01
Li1Ga1Cu2       1 F= -.35184193E+02 E0= -.35180476E+02  d E =-.743444E-02
C4              1 F= -.39458875E+02 E0= -.39458381E+02  d E =-.988066E-03
Ga1Cu5          1 F= -.64201866E+02 E0= -.64196600E+02  d E =-.105312E-01
```

A phase's energy is its E0 over its atoms, and its formation energy is that less the pure elements' in the same proportions. For the crystal that is −9.9384 − (0.1500 × (−3.2780) + 0.1500 × (−2.3205) + 0.1500 × (−22.2155) + 0.1500 × (−11.0324) + 0.2000 × (−10.5339) + 0.2000 × (−9.8646)) = −0.032 eV per atom.

| Phase | Space group | Energy (eV/atom) | Formation energy (eV/atom) | In the learned potential | Source |
|---|---|---|---|---|---|
| NaC₆₄ | P6_3/mmc | −9.7633 | 0.000 | 0.000 | estimated |
| Na₇Ga₁₃ | R-3m | −8.4975 | −0.179 | −0.179 | estimated |
| Ga₄Cu₉ | P-43m | −10.8206 | −0.133 | −0.147 | DFT |
| LiGa | Fd-3m | −7.0368 | −0.360 | −0.337 | DFT |
| Li₅In₄ | P-3m1 | −11.5338 | −0.371 | −0.337 | DFT |
| Li₃In₂ | R-3m | −10.6458 | −0.367 | −0.339 | DFT |
| LiIn | Pnma | −12.6189 | −0.351 | −0.327 | DFT |
| NaIn | Fd-3m | −13.0036 | −0.257 | −0.173 | DFT |
| Li₁₃Ga₂₁Cu₆ | Im-3 | −8.4373 | −0.311 | −0.291 | DFT |
| Na₂In | C222_1 | −9.7658 | −0.175 | −0.116 | DFT |
| LiC | Immm | −6.1620 | −0.069 | −0.136 | DFT |
| In | I4/mmm | −22.2155 | 0.000 | 0.000 | DFT |
| Na | I-43d | −3.2780 | 0.000 | 0.000 | DFT |
| Li | P6_3/mmc | −2.3205 | 0.000 | 0.000 | DFT |
| Ga | Cmce | −11.0324 | 0.000 | 0.000 | DFT |
| Cu | Fm-3m | −10.5339 | 0.000 | 0.000 | DFT |
| GaCu₃ | Pmmn | −10.7777 | −0.119 | −0.138 | DFT |
| Li₅Ga₄ | P-3m1 | −6.5547 | −0.362 | −0.340 | DFT |
| Li₅In₆ | P-1 | −13.5306 | −0.358 | −0.313 | DFT |
| NaIn₂ | Imma | −16.1346 | −0.232 | −0.156 | DFT |
| LiGa₆Cu₆ | Immm | −10.2996 | −0.167 | −0.185 | DFT |
| Li₄Ga₃Cu | P-4m2 | −6.9477 | −0.334 | −0.316 | DFT |
| NaGa₆Cu₆ | Immm | −10.3535 | −0.148 | −0.157 | DFT |
| Na₃LiIn₂ | Fd-3m | −9.6562 | −0.225 | −0.176 | DFT |
| LiGaCu₂ | Fm-3m | −8.7951 | −0.190 | −0.203 | DFT |
| C | P6_3/mmc | −9.8646 | 0.000 | 0.000 | DFT |
| GaCu₅ | P-62m | −10.6994 | −0.082 | −0.096 | DFT |
| Na₃Li₃In₃Ga₃Cu₄C₄ | P1 | −9.9384 | −0.032 |  | DFT |

With these settings the crystal lies 164 meV per atom above a mixture of NaIn, GaCu₃, Li₄Ga₃Cu, C and GaCu₅, so no chemical potentials make it stable. A choice has to be made, and the one made here is to raise every other phase by those 164 meV per atom. The crystal then just touches that mixture, and the potentials can move only as far as the mixture's own can. This describes a metastable crystal that is kept from splitting, and a potential can exceed its pure element's by that much.

Writing Δμ for a potential less the pure element's, the crystal requires 0.1500 Δμ(Na) + 0.1500 Δμ(Li) + 0.1500 Δμ(In) + 0.1500 Δμ(Ga) + 0.2000 Δμ(Cu) + 0.2000 Δμ(C) = −0.032 eV. The region's corners are these, in eV.

| Δμ(Na) | Δμ(Li) | Δμ(In) | Δμ(Ga) | Δμ(Cu) | Δμ(C) | Phases that it touches |
|---|---|---|---|---|---|---|
| 0.08 | −0.16 | −0.26 | −0.28 | 0.15 | 0.16 | NaC₆₄, Li₅In₄, Li₃In₂, NaIn, GaCu₃, Li₄Ga₃Cu, C, GaCu₅ |
| 0.15 | −0.16 | −0.34 | −0.29 | 0.15 | 0.16 | NaC₆₄, NaIn, Na₂In, GaCu₃, Li₄Ga₃Cu, C, GaCu₅ |

Two conditions are followed in full, each the mean of the corners at one extreme. In-rich, where the crystal touches NaC₆₄, Li₅In₄, Li₃In₂, NaIn, GaCu₃, Li₄Ga₃Cu, C and GaCu₅, has Δμ = 0.08 eV for Na, −0.16 eV for Li, −0.26 eV for In, −0.28 eV for Ga, 0.15 eV for Cu and 0.16 eV for C. In-poor, where the crystal touches NaC₆₄, NaIn, Na₂In, GaCu₃, Li₄Ga₃Cu, C and GaCu₅, has Δμ = 0.15 eV for Na, −0.16 eV for Li, −0.34 eV for In, −0.29 eV for Ga, 0.15 eV for Cu and 0.16 eV for C.

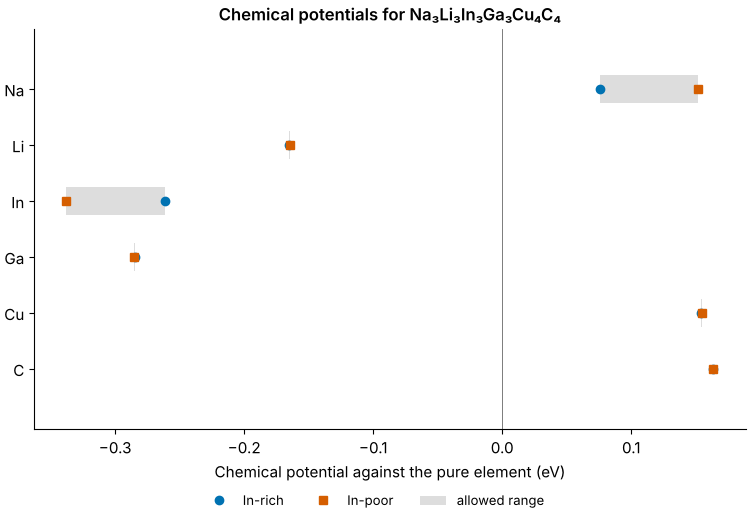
The range over which each element's chemical potential can vary, and its values under the two conditions that are used. The ranges aren't independent, since the potentials must add up to the crystal's own energy.

### Choosing each defect's site

The small cell has 60 distinct sites, and the widest corners of the atoms' Voronoi cells give 8 distinct voids. Its vectors are (6.302, −0.021, 0.010), (−1.853, 9.106, −0.011) and (−2.189, −1.122, 17.480) Å.

| Site | Fractional coordinates | In the small cell | Nearest atom (Å) |
|---|---|---|---|
| Na1 | 0.509 0.526 0.616 | 1 |  |
| Na2 | 0.686 0.859 0.493 | 1 |  |
| Na3 | 0.099 0.329 0.223 | 1 |  |
| Na4 | 0.579 0.263 0.226 | 1 |  |
| Na5 | 0.999 0.535 0.507 | 1 |  |
| Na6 | 0.885 0.204 0.611 | 1 |  |
| Na7 | 0.347 0.195 0.499 | 1 |  |
| Na8 | 0.952 0.010 0.360 | 1 |  |
| Na9 | 0.252 0.888 0.608 | 1 |  |
| Li1 | 0.652 0.345 0.393 | 1 |  |
| Li2 | 0.146 0.998 0.182 | 1 |  |
| Li3 | 0.625 0.844 0.170 | 1 |  |
| Li4 | 0.458 0.012 0.387 | 1 |  |
| Li5 | 0.168 0.376 0.396 | 1 |  |
| Li6 | 0.292 0.700 0.400 | 1 |  |
| Li7 | 0.805 0.626 0.228 | 1 |  |
| Li8 | 0.792 0.655 0.384 | 1 |  |
| Li9 | 0.306 0.669 0.252 | 1 |  |
| In1 | 0.435 0.717 0.768 | 1 |  |
| In2 | 0.155 0.230 0.044 | 1 |  |
| In3 | 0.415 0.519 0.111 | 1 |  |
| In4 | 0.025 0.558 0.687 | 1 |  |
| In5 | 0.380 0.966 0.042 | 1 |  |
| In6 | 0.634 0.063 0.801 | 1 |  |
| In7 | 0.132 0.066 0.771 | 1 |  |
| In8 | 0.776 0.860 0.671 | 1 |  |
| In9 | 0.074 0.719 0.106 | 1 |  |
| Ga1 | 0.753 0.376 0.771 | 1 |  |
| Ga2 | 0.727 0.341 0.067 | 1 |  |
| Ga3 | 0.943 0.751 0.806 | 1 |  |
| Ga4 | 0.710 0.345 0.921 | 1 |  |
| Ga5 | 0.022 0.999 0.927 | 1 |  |
| Ga6 | 0.326 0.388 0.799 | 1 |  |
| Ga7 | 0.421 0.223 0.681 | 1 |  |
| Ga8 | 0.797 0.098 0.118 | 1 |  |
| Ga9 | 0.388 0.684 0.965 | 1 |  |
| Cu1 | 0.664 0.571 0.867 | 1 |  |
| Cu2 | 0.052 0.491 0.997 | 1 |  |
| Cu3 | 0.013 0.737 0.949 | 1 |  |
| Cu4 | 0.022 0.258 0.879 | 1 |  |
| Cu5 | 0.365 0.161 0.917 | 1 |  |
| Cu6 | 0.368 0.423 0.944 | 1 |  |
| Cu7 | 0.774 0.866 0.035 | 1 |  |
| Cu8 | 0.316 0.892 0.881 | 1 |  |
| Cu9 | 0.676 0.831 0.897 | 1 |  |
| Cu10 | 0.716 0.094 0.963 | 1 |  |
| Cu11 | 0.071 0.530 0.855 | 1 |  |
| Cu12 | 0.716 0.587 0.014 | 1 |  |
| C1 | 0.396 0.538 0.476 | 1 |  |
| C2 | 0.584 0.531 0.463 | 1 |  |
| C3 | 0.269 0.121 0.286 | 1 |  |
| C4 | 0.324 0.214 0.341 | 1 |  |
| C5 | 0.752 0.149 0.458 | 1 |  |
| C6 | 0.927 0.242 0.461 | 1 |  |
| C7 | 0.657 0.782 0.285 | 1 |  |
| C8 | 0.562 0.815 0.339 | 1 |  |
| C9 | 0.225 0.908 0.462 | 1 |  |
| C10 | 0.058 0.807 0.457 | 1 |  |
| C11 | 0.052 0.548 0.312 | 1 |  |
| C12 | 0.877 0.457 0.316 | 1 |  |
| void 1 | 0.450 0.456 0.293 | 1 | 2.44 |
| void 2 | 0.078 0.835 0.283 | 1 | 2.4 |
| void 3 | 0.642 0.035 0.273 | 1 | 2.39 |
| void 4 | 0.020 0.026 0.540 | 1 | 2.38 |
| void 5 | 0.810 0.685 0.574 | 1 | 2.38 |
| void 6 | 0.554 0.038 0.562 | 1 | 2.37 |
| void 7 | 0.183 0.359 0.566 | 1 | 2.36 |
| void 8 | 0.673 0.360 0.551 | 1 | 2.36 |

Every vacancy, interstitial and antisite was first relaxed, shaken and neutral, in the potential PET-MAD, with the far atoms held, and the lowest site of each kind went on to DFT. Cations and anions were put on one another's sites only where their electronegativities are close. The table gives the energy that it returned for each, in eV, with a star where the relaxation hadn't ended. The perfect supercell's was −516.203.

| Defect | Sites | Chosen |
|---|---|---|
| Na vacancy | Na1 −513.497; Na2 −513.488; Na3 −513.716; Na4 −513.698; Na5 −513.502; Na6 −513.502; Na7 −513.482; Na8 −513.067; Na9 −513.494 | Na3 |
| Na interstitial | void 1 −517.658; void 2 −517.788; void 3 −517.687; void 4 −517.489; void 5 −517.207; void 6 −517.302; void 7 −517.180; void 8 −517.295 | void 2 |
| Na-on-Li antisite | Li1 −515.022; Li2 −515.097; Li3 −515.236; Li4 −514.983; Li5 −515.017; Li6 −514.917; Li7 −515.194; Li8 −515.072; Li9 −515.013 | Li3 |
| Na-on-In antisite | In1 −514.519; In2 −514.558; In3 −514.377; In4 −514.194; In5 −514.532; In6 −514.841; In7 −514.613; In8 −514.214; In9 −513.943 | In6 |
| Na-on-Ga antisite | Ga1 −513.852; Ga2 −514.078; Ga3 −513.808; Ga4 −512.620; Ga5 −512.803; Ga6 −513.919; Ga7 −513.623; Ga8 −513.781*; Ga9 −513.039 | Ga2 |
| Na-on-Cu antisite | Cu1 −512.530; Cu2 −512.521; Cu3 −511.816; Cu4 −512.209; Cu5 −512.182; Cu6 −511.874; Cu7 −513.223; Cu8 −512.264; Cu9 −511.849; Cu10 −512.199; Cu11 −512.566; Cu12 −512.518 | Cu7 |
| Li vacancy | Li1 −512.358; Li2 −512.697; Li3 −512.975; Li4 −512.469; Li5 −512.580; Li6 −512.584; Li7 −512.984; Li8 −512.760*; Li9 −512.869 | Li7 |
| Li interstitial | void 1 −518.566; void 2 −518.480; void 3 −518.785; void 4 −518.562; void 5 −518.559; void 6 −518.546; void 7 −518.451; void 8 −518.405 | void 3 |
| Li-on-Na antisite | Na1 −516.744; Na2 −516.747; Na3 −516.875; Na4 −516.913; Na5 −516.830; Na6 −516.555; Na7 −516.728; Na8 −516.817; Na9 −516.624 | Na4 |
| Li-on-In antisite | In1 −515.608; In2 −515.601; In3 −515.318; In4 −515.142; In5 −515.582; In6 −515.829; In7 −515.704; In8 −515.071; In9 −514.953 | In6 |
| Li-on-Ga antisite | Ga1 −515.152; Ga2 −515.196; Ga3 −514.966; Ga4 −514.781; Ga5 −514.954; Ga6 −515.075; Ga7 −514.524; Ga8 −514.579; Ga9 −514.727 | Ga2 |
| Li-on-Cu antisite | Cu1 −514.176; Cu2 −514.196; Cu3 −514.076; Cu4 −514.148; Cu5 −514.201; Cu6 −514.076; Cu7 −514.545; Cu8 −514.092; Cu9 −514.074; Cu10 −514.168; Cu11 −514.330; Cu12 −514.156 | Cu7 |
| In vacancy | In1 −512.518; In2 −512.413; In3 −512.505; In4 −512.821; In5 −512.388; In6 −512.423; In7 −512.558; In8 −512.834; In9 −512.006 | In8 |
| In interstitial | void 1 −517.065; void 2 −517.340; void 3 −517.357; void 4 −517.310*; void 5 −517.678*; void 6 −517.737; void 7 −517.674; void 8 −517.688* | void 6 |
| In-on-Na antisite | Na1 −516.622; Na2 −515.970; Na3 −516.107; Na4 −516.309; Na5 −516.091; Na6 −516.393; Na7 −516.044; Na8 −515.172; Na9 −516.427 | Na1 |
| In-on-Li antisite | Li1 −514.466; Li2 −516.053; Li3 −515.736; Li4 −514.518; Li5 −514.216; Li6 −514.177; Li7 −515.428; Li8 −514.050; Li9 −515.243 | Li2 |
| In-on-Ga antisite | Ga1 −515.541; Ga2 −515.654; Ga3 −515.540; Ga4 −515.030; Ga5 −514.920; Ga6 −515.690; Ga7 −515.716; Ga8 −515.553; Ga9 −515.330 | Ga7 |
| In-on-Cu antisite | Cu1 −514.018; Cu2 −514.231; Cu3 −513.752; Cu4 −513.947; Cu5 −513.731; Cu6 −513.856; Cu7 −514.602; Cu8 −513.842; Cu9 −513.893; Cu10 −513.905; Cu11 −513.990; Cu12 −514.400 | Cu7 |
| Ga vacancy | Ga1 −512.332; Ga2 −512.337; Ga3 −511.888; Ga4 −512.328; Ga5 −512.062; Ga6 −511.815; Ga7 −512.422; Ga8 −512.268; Ga9 −511.649 | Ga7 |
| Ga interstitial | void 1 −518.073*; void 2 −517.872; void 3 −518.176*; void 4 −518.067*; void 5 −518.734; void 6 −518.633; void 7 −518.612; void 8 −518.010* | void 5 |
| Ga-on-Na antisite | Na1 −516.914; Na2 −516.246; Na3 −516.630*; Na4 −516.687; Na5 −516.679; Na6 −516.519; Na7 −516.688*; Na8 −515.544; Na9 −516.673 | Na1 |
| Ga-on-Li antisite | Li1 −515.945; Li2 −516.539; Li3 −516.220; Li4 −515.882; Li5 −515.745; Li6 −515.723; Li7 −515.989; Li8 −515.498; Li9 −515.839 | Li2 |
| Ga-on-In antisite | In1 −516.705; In2 −516.677; In3 −516.603; In4 −516.593; In5 −516.659; In6 −516.557; In7 −516.677; In8 −516.569; In9 −516.579 | In1 |
| Ga-on-Cu antisite | Cu1 −515.093; Cu2 −515.195; Cu3 −514.964; Cu4 −514.938; Cu5 −515.026; Cu6 −515.034; Cu7 −515.364; Cu8 −514.910; Cu9 −515.101; Cu10 −514.966; Cu11 −514.979; Cu12 −515.098 | Cu7 |
| Cu vacancy | Cu1 −511.693; Cu2 −511.428; Cu3 −511.223; Cu4 −511.402; Cu5 −511.569; Cu6 −511.441; Cu7 −511.624; Cu8 −511.520; Cu9 −511.728; Cu10 −511.420; Cu11 −511.398; Cu12 −511.245 | Cu9 |
| Cu interstitial | void 1 −519.675*; void 2 −519.937*; void 3 −519.898; void 4 −519.424; void 5 −520.273; void 6 −520.144; void 7 −520.134; void 8 −519.694* | void 5 |
| Cu-on-Na antisite | Na1 −517.773; Na2 −517.733; Na3 −517.696*; Na4 −518.082; Na5 −518.042; Na6 −517.444*; Na7 −517.788; Na8 −517.436*; Na9 −517.694* | Na4 |
| Cu-on-Li antisite | Li1 −517.357; Li2 −517.629; Li3 −517.617; Li4 −517.289; Li5 −517.279; Li6 −517.321; Li7 −517.230; Li8 −517.116; Li9 −517.348 | Li2 |
| Cu-on-In antisite | In1 −517.271; In2 −517.249; In3 −516.993; In4 −516.947; In5 −517.292; In6 −517.245; In7 −517.263; In8 −516.796; In9 −516.733 | In5 |
| Cu-on-Ga antisite | Ga1 −516.956; Ga2 −516.790; Ga3 −516.862; Ga4 −517.001; Ga5 −516.969; Ga6 −516.734; Ga7 −516.416; Ga8 −516.686; Ga9 −516.641 | Ga4 |
| C vacancy | C1 −502.362; C2 −502.358; C3 −502.405; C4 −502.424; C5 −501.990; C6 −501.945; C7 −502.735; C8 −502.780; C9 −502.067; C10 −502.055; C11 −502.598; C12 −502.588 | C8 |
| C interstitial | void 1 −522.170*; void 2 −523.053*; void 3 −521.062*; void 4 −522.699; void 5 −522.745*; void 6 −522.108; void 7 −523.115*; void 8 −522.798* | void 7 |

Together these 300 relaxations took 16 min of wall time on 60 CPU cores.

### The defects, one by one

Each energy's error bar adds these in quadrature, in this order: its change with the second sampling of k, and the energy that the optimiser still expected to gain, or that of the last three steps where a large force was left. The sum goes up to the next 0.01 eV, unless it's within 0.003 eV of the one below, and is never under 0.01 eV. In VASP's lines F is the free energy and E0 the energy without smearing, which is the one used, and the count of steps starts again whenever the program did.

#### The Na vacancy, on site Na3

##### Charge 0

VASP printed this energy after each step of the relaxation, in eV, and then these last iterations.

```
   1 F= -.11883427E+04 E0= -.11882952E+04  d E =-.948886E-01
   1 F= -.11883890E+04 E0= -.11883425E+04  d E =-.118839E+04
   2 F= -.11884154E+04 E0= -.11883697E+04  d E =-.118842E+04
   3 F= -.11884225E+04 E0= -.11883772E+04  d E =-.118842E+04
   4 F= -.11884274E+04 E0= -.11883822E+04  d E =-.118843E+04
   5 F= -.11884286E+04 E0= -.11883832E+04  d E =-.118843E+04
   6 F= -.11884332E+04 E0= -.11883878E+04  d E =-.118843E+04
   7 F= -.11884350E+04 E0= -.11883897E+04  d E =-.118844E+04
   8 F= -.11884154E+04 E0= -.11883707E+04  d E =-.118842E+04
   9 F= -.11884357E+04 E0= -.11883905E+04  d E =-.118844E+04
  10 F= -.11884379E+04 E0= -.11883925E+04  d E =-.118844E+04
  11 F= -.11884383E+04 E0= -.11883930E+04  d E =-.118844E+04
  12 F= -.11884387E+04 E0= -.11883933E+04  d E =-.118844E+04
  13 F= -.11884345E+04 E0= -.11883889E+04  d E =-.118843E+04
   1 F= -.11884390E+04 E0= -.11883934E+04  d E =-.911242E-01

       N       E                     dE             d eps       ncg     rms          rms(c)
...
DAV:   2    -0.118843513345E+04    0.15801E-01   -0.35611E-01 15064   0.546E+00    0.187E+00
DAV:   3    -0.118843717698E+04   -0.20435E-02   -0.10900E-01 11592   0.478E+00    0.124E+00
DAV:   4    -0.118843849329E+04   -0.13163E-02   -0.83250E-02 12192   0.350E+00    0.460E-01
DAV:   5    -0.118843895301E+04   -0.45972E-03   -0.37891E-02 11440   0.164E+00    0.173E-01
DAV:   6    -0.118843915745E+04   -0.20444E-03   -0.91002E-03 11304   0.554E-01    0.138E-01
DAV:   7    -0.118843896267E+04    0.19478E-03   -0.23754E-03  9616   0.358E-01
   1 F= -.11884390E+04 E0= -.11883934E+04  d E =-.911242E-01

  free  energy   TOTEN  =     -1188.43896267 eV
  energy  without entropy=    -1188.34783843  energy(sigma->0) =    -1188.39340055
```

It started from PET-MAD's structure, slightly shaken. In 15 steps F fell by 0.10 eV, E0 ended at −1188.3934 eV, and the largest force ended at 0.061 eV/Å. The relaxation and the second sampling of k took 411 min of wall time on 16 CPU cores.

Its atoms are Li 1 to 18, C 19 to 42, Na 43 to 59, Cu 60 to 83, Ga 84 to 101 and In 102 to 119. These are the relaxed atoms nearest to the defect, and any others that moved far.

| Atom | From the defect (Å) | Offset x, y, z (Å) | Moved (Å) |
|---|---|---|---|
| C41 | 2.65 | −0.91 1.91 1.60 | 0.07 |
| C33 | 2.73 | 1.35 −2.08 1.15 | 0.12 |
| C30 | 2.78 | −1.88 1.12 1.71 | 0.14 |
| Li14 | 2.85 | 0.00 0.18 2.84 | 0.20 |
| C34 | 2.88 | 1.47 −1.29 2.12 | 0.15 |
| Na54 | 2.91 | 2.88 −0.47 0.04 | 0.30 |
| Ga91 | 2.94 | −1.20 −1.94 −1.85 | 0.03 |
| Li18 | 2.97 | 0.68 2.84 0.53 | 0.20 |
| Na46 | 2.98 | −2.91 −0.59 0.17 | 0.29 |
| Li2 | 3.18 | 0.96 −2.96 −0.67 | 0.07 |
| Ga85 | 3.28 | −1.92 0.35 −2.64 | 0.09 |
| In113 | 3.32 | 1.89 1.86 −2.01 | 0.06 |
| In112 | 3.36 | 0.94 −0.70 −3.15 | 0.01 |
| Li7 | 3.59 | −2.37 2.70 0.11 | 0.06 |

E_defect − E_perfect = −1188.3934 − (−1192.7242) = 4.331 eV.

With the second sampling of k the same atoms gave this.

```
   1 F= -.11884074E+04 E0= -.11883659E+04  d E =-.830101E-01
```

There the difference is −1188.3659 − (−1192.6646) = 4.299 eV, which is the one used, as that mesh is denser. The error bar is √(0.032² + 0.006²), which is rounded to 0.03 eV.

Against the pure elements, E_f = 4.299 + (−3.278) = 1.02 ± 0.03 eV. It becomes 1.02 + (0.08) = 1.10 eV when In-rich and 1.02 + (0.15) = 1.17 eV when In-poor.

#### The Na interstitial, from void 2

##### Charge 0

VASP printed this energy after each step of the relaxation, in eV, and then these last iterations.

```
   1 F= -.11960281E+04 E0= -.11959989E+04  d E =-.584731E-01
   1 F= -.11960953E+04 E0= -.11960680E+04  d E =-.119610E+04
   2 F= -.11961546E+04 E0= -.11961297E+04  d E =-.119615E+04
   3 F= -.11961685E+04 E0= -.11961433E+04  d E =-.119617E+04
   4 F= -.11961751E+04 E0= -.11961489E+04  d E =-.119618E+04
   5 F= -.11961822E+04 E0= -.11961563E+04  d E =-.119618E+04
   6 F= -.11961790E+04 E0= -.11961542E+04  d E =-.119618E+04
   7 F= -.11961857E+04 E0= -.11961607E+04  d E =-.119619E+04
   8 F= -.11961617E+04 E0= -.11961359E+04  d E =-.119616E+04
   9 F= -.11961876E+04 E0= -.11961625E+04  d E =-.119619E+04
  10 F= -.11961903E+04 E0= -.11961652E+04  d E =-.119619E+04
  11 F= -.11961864E+04 E0= -.11961616E+04  d E =-.119619E+04
  12 F= -.11961910E+04 E0= -.11961661E+04  d E =-.119619E+04
  13 F= -.11961885E+04 E0= -.11961636E+04  d E =-.119619E+04
  14 F= -.11961917E+04 E0= -.11961668E+04  d E =-.119619E+04
  15 F= -.11961880E+04 E0= -.11961631E+04  d E =-.119619E+04
  16 F= -.11961930E+04 E0= -.11961682E+04  d E =-.119619E+04
   1 F= -.11961934E+04 E0= -.11961686E+04  d E =-.496320E-01

       N       E                     dE             d eps       ncg     rms          rms(c)
...
DAV:   3    -0.119618292171E+04    0.98418E-01   -0.18720E-01 13208   0.772E+00    0.995E-01
DAV:   4    -0.119619189888E+04   -0.89772E-02   -0.10143E-01 11888   0.197E+00    0.653E-01
DAV:   5    -0.119619325162E+04   -0.13527E-02   -0.24954E-02 12224   0.115E+00    0.179E-01
DAV:   6    -0.119619347646E+04   -0.22484E-03   -0.71828E-03 10832   0.750E-01    0.145E-01
DAV:   7    -0.119619341010E+04    0.66363E-04   -0.27787E-03  9384   0.361E-01    0.984E-02
DAV:   8    -0.119619344661E+04   -0.36507E-04   -0.99827E-04  7112   0.141E-01
   1 F= -.11961934E+04 E0= -.11961686E+04  d E =-.496320E-01

  free  energy   TOTEN  =     -1196.19344661 eV
  energy  without entropy=    -1196.14381463  energy(sigma->0) =    -1196.16863062
```

It started from PET-MAD's structure, slightly shaken. In 18 steps F fell by 0.17 eV, E0 ended at −1196.1686 eV, and the largest force ended at 0.060 eV/Å. The relaxation and the second sampling of k took 414 min of wall time on 16 CPU cores.

Its atoms are Li 1 to 18, C 19 to 42, Na 43 to 61, Cu 62 to 85, Ga 86 to 103 and In 104 to 121. These are the relaxed atoms nearest to the defect, and any others that moved far.

| Atom | From the defect (Å) | Offset x, y, z (Å) | Moved (Å) |
|---|---|---|---|
| Na61 (the defect's) | 0.00 | 0.00 0.00 0.00 |  |
| C21 | 2.56 | 0.36 2.53 −0.13 | 0.10 |
| C41 | 2.69 | 0.10 −2.66 0.35 | 0.07 |
| Li18 | 2.72 | 1.87 −1.87 −0.66 | 0.49 |
| C25 | 2.73 | −2.69 −0.47 −0.10 | 0.13 |
| Li15 | 2.74 | 1.19 −1.45 2.01 | 0.17 |
| C38 | 2.75 | 2.62 −0.23 0.80 | 0.11 |
| Na59 | 2.83 | −1.75 1.81 1.28 | 0.33 |
| Li11 | 2.83 | 0.11 1.83 −2.16 | 0.34 |
| Li4 | 2.84 | 1.60 1.56 1.75 | 0.09 |
| Li7 | 2.85 | −1.56 −2.04 −1.22 | 0.29 |
| C40 | 2.91 | −0.70 −0.47 2.79 | 0.14 |
| C39 | 2.92 | 0.08 0.51 2.87 | 0.15 |
| Li8 | 3.11 | −1.96 −1.80 1.62 | 0.08 |

E_defect − E_perfect = −1196.1686 − (−1192.7242) = −3.444 eV.

With the second sampling of k the same atoms gave this.

```
   1 F= -.11961367E+04 E0= -.11960940E+04  d E =-.853758E-01
```

There the difference is −1196.0940 − (−1192.6646) = −3.429 eV, which is the one used, as that mesh is denser. The error bar is √(0.015² + 0.001²), which is rounded to 0.02 eV.

Against the pure elements, E_f = −3.429 − (−3.278) = −0.15 ± 0.02 eV. It becomes −0.15 − (0.08) = −0.23 eV when In-rich and −0.15 − (0.15) = −0.30 eV when In-poor.

#### The Na-on-Li antisite, on site Li3

##### Charge 0

VASP printed this energy after each step of the relaxation, in eV, and then these last iterations.

```
   1 F= -.11932259E+04 E0= -.11931870E+04  d E =-.777892E-01
   1 F= -.11932731E+04 E0= -.11932356E+04  d E =-.119327E+04
   2 F= -.11932980E+04 E0= -.11932613E+04  d E =-.119330E+04
   3 F= -.11933026E+04 E0= -.11932671E+04  d E =-.119330E+04
   4 F= -.11933178E+04 E0= -.11932819E+04  d E =-.119332E+04
   5 F= -.11932592E+04 E0= -.11932209E+04  d E =-.119326E+04
   6 F= -.11933276E+04 E0= -.11932910E+04  d E =-.119333E+04
   7 F= -.11933312E+04 E0= -.11932948E+04  d E =-.119333E+04
   8 F= -.11932846E+04 E0= -.11932490E+04  d E =-.119328E+04
   9 F= -.11933289E+04 E0= -.11932929E+04  d E =-.119333E+04
  10 F= -.11933349E+04 E0= -.11932988E+04  d E =-.119333E+04
  11 F= -.11933349E+04 E0= -.11932986E+04  d E =-.119333E+04
  12 F= -.11933382E+04 E0= -.11933019E+04  d E =-.119334E+04
  13 F= -.11933374E+04 E0= -.11933010E+04  d E =-.119334E+04
  14 F= -.11933396E+04 E0= -.11933032E+04  d E =-.119334E+04
  15 F= -.11933367E+04 E0= -.11933004E+04  d E =-.119334E+04
  16 F= -.11933404E+04 E0= -.11933040E+04  d E =-.119334E+04
  17 F= -.11933403E+04 E0= -.11933038E+04  d E =-.119334E+04
   1 F= -.11933391E+04 E0= -.11933026E+04  d E =-.731355E-01

       N       E                     dE             d eps       ncg     rms          rms(c)
...
DAV:   3    -0.119333546830E+04    0.26577E-02   -0.10698E-01 12384   0.464E+00    0.136E+00
DAV:   4    -0.119334002901E+04   -0.45607E-02   -0.81380E-02 11712   0.329E+00    0.518E-01
DAV:   5    -0.119333887337E+04    0.11556E-02   -0.38150E-02  9960   0.191E+00    0.153E-01
DAV:   6    -0.119333919534E+04   -0.32197E-03   -0.10633E-02 11408   0.590E-01    0.122E-01
DAV:   7    -0.119333915681E+04    0.38525E-04   -0.27542E-03  9496   0.315E-01    0.791E-02
DAV:   8    -0.119333913611E+04    0.20701E-04   -0.92973E-04  6824   0.217E-01
   1 F= -.11933391E+04 E0= -.11933026E+04  d E =-.731355E-01

  free  energy   TOTEN  =     -1193.33913611 eV
  energy  without entropy=    -1193.26600063  energy(sigma->0) =    -1193.30256837
```

It started from PET-MAD's structure, slightly shaken. In 19 steps F fell by 0.11 eV, E0 ended at −1193.3026 eV, and the largest force ended at 0.044 eV/Å. The relaxation and the second sampling of k took 310 min of wall time on 16 CPU cores.

Its atoms are Li 1 to 17, C 18 to 41, Na 42 to 60, Cu 61 to 84, Ga 85 to 102 and In 103 to 120. These are the relaxed atoms nearest to the defect, and any others that moved far.

| Atom | From the defect (Å) | Offset x, y, z (Å) | Moved (Å) |
|---|---|---|---|
| Na51 (the defect's) | 0.00 | 0.00 0.00 0.00 | 0.27 |
| C36 | 2.36 | 0.35 −1.05 2.09 | 0.32 |
| Ga92 | 2.80 | 0.96 2.37 −1.15 | 0.13 |
| Li17 | 2.85 | −1.60 −1.93 1.36 | 0.12 |
| Cu79 | 2.92 | 1.54 0.32 −2.46 | 0.08 |
| C37 | 2.95 | −0.52 −0.55 2.85 | 0.06 |
| Li15 | 2.95 | 1.66 −2.25 0.95 | 0.12 |
| In116 | 3.04 | −1.29 1.22 −2.47 | 0.10 |
| In114 | 3.29 | −0.37 −3.05 −1.17 | 0.01 |
| In120 | 3.30 | −2.81 −1.17 −1.27 | 0.02 |
| Li2 | 3.42 | 3.17 1.29 0.01 | 0.07 |
| Li11 | 3.43 | −3.18 1.29 0.01 | 0.08 |
| Na49 | 3.76 | 1.58 1.12 3.22 | 0.08 |
| Na45 | 3.85 | −0.98 3.64 0.78 | 0.04 |

These pairs are much closer than any of their kind in the perfect crystal: Na–Cu at 2.92 Å.

E_defect − E_perfect = −1193.3026 − (−1192.7242) = −0.578 eV.

With the second sampling of k the same atoms gave this.

```
   1 F= -.11932837E+04 E0= -.11932386E+04  d E =-.901881E-01
```

There the difference is −1193.2386 − (−1192.6646) = −0.574 eV, which is the one used, as that mesh is denser. The error bar is √(0.004² + 0.004²), which is rounded to 0.01 eV.

Against the pure elements, E_f = −0.574 − (−3.278) + (−2.321) = 0.38 ± 0.01 eV. It becomes 0.38 − (0.08) + (−0.16) = 0.14 eV when In-rich and 0.38 − (0.15) + (−0.16) = 0.07 eV when In-poor.

#### The Na-on-In antisite, on site In6

##### Charge 0

VASP printed this energy after each step of the relaxation, in eV, and then these last iterations.

```
   1 F= -.11737745E+04 E0= -.11737217E+04  d E =-.105615E+00
   1 F= -.11738315E+04 E0= -.11737798E+04  d E =-.117383E+04
   2 F= -.11738582E+04 E0= -.11738075E+04  d E =-.117386E+04
   3 F= -.11738639E+04 E0= -.11738135E+04  d E =-.117386E+04
   4 F= -.11737747E+04 E0= -.11737274E+04  d E =-.117377E+04
   5 F= -.11738664E+04 E0= -.11738168E+04  d E =-.117387E+04
   6 F= -.11738724E+04 E0= -.11738225E+04  d E =-.117387E+04
   7 F= -.11738181E+04 E0= -.11737664E+04  d E =-.117382E+04
   8 F= -.11738782E+04 E0= -.11738281E+04  d E =-.117388E+04
   9 F= -.11738824E+04 E0= -.11738325E+04  d E =-.117388E+04
  10 F= -.11738448E+04 E0= -.11737967E+04  d E =-.117384E+04
  11 F= -.11738854E+04 E0= -.11738363E+04  d E =-.117389E+04
  12 F= -.11738887E+04 E0= -.11738398E+04  d E =-.117389E+04
  13 F= -.11737947E+04 E0= -.11737507E+04  d E =-.117379E+04
  14 F= -.11738890E+04 E0= -.11738418E+04  d E =-.117389E+04
  15 F= -.11738941E+04 E0= -.11738462E+04  d E =-.117389E+04
   1 F= -.11738957E+04 E0= -.11738476E+04  d E =-.961898E-01

       N       E                     dE             d eps       ncg     rms          rms(c)
...
DAV:   3    -0.117389148813E+04   -0.15979E-02   -0.15615E-01 11248   0.516E+00    0.132E+00
DAV:   4    -0.117389461539E+04   -0.31273E-02   -0.11152E-01 12424   0.347E+00    0.503E-01
DAV:   5    -0.117389597448E+04   -0.13591E-02   -0.46047E-02 11328   0.191E+00    0.233E-01
DAV:   6    -0.117389564995E+04    0.32452E-03   -0.10387E-02 10192   0.860E-01    0.142E-01
DAV:   7    -0.117389561394E+04    0.36015E-04   -0.35984E-03  9872   0.430E-01    0.839E-02
DAV:   8    -0.117389567895E+04   -0.65014E-04   -0.17002E-03  8112   0.269E-01
   1 F= -.11738957E+04 E0= -.11738476E+04  d E =-.961898E-01

  free  energy   TOTEN  =     -1173.89567895 eV
  energy  without entropy=    -1173.79948913  energy(sigma->0) =    -1173.84758404
```

It started from PET-MAD's structure, slightly shaken. In 17 steps F fell by 0.12 eV, E0 ended at −1173.8476 eV, and the largest force ended at 0.064 eV/Å. The relaxation took 450 min of wall time on 16 CPU cores.

Its atoms are Li 1 to 18, C 19 to 42, Na 43 to 61, Cu 62 to 85, Ga 86 to 103 and In 104 to 120. These are the relaxed atoms nearest to the defect, and any others that moved far.

| Atom | From the defect (Å) | Offset x, y, z (Å) | Moved (Å) |
|---|---|---|---|
| Na61 (the defect's) | 0.00 | 0.00 0.00 0.00 | 0.14 |
| Ga95 | 2.92 | 0.27 2.86 −0.49 | 0.09 |
| Cu69 | 2.97 | −1.97 −1.68 1.47 | 0.10 |
| Cu65 | 2.98 | 1.90 1.80 1.43 | 0.07 |
| Cu83 | 3.00 | 0.06 0.19 2.99 | 0.08 |
| Cu70 | 3.02 | 0.36 −2.21 2.02 | 0.25 |
| In104 | 3.07 | −0.58 −2.98 −0.40 | 0.10 |
| In118 | 3.09 | −3.05 0.08 −0.47 | 0.15 |
| Ga99 | 3.10 | 2.18 −0.63 2.11 | 0.14 |
| Cu78 | 3.11 | −2.18 0.76 2.09 | 0.08 |
| Ga101 | 3.13 | −1.52 1.79 −2.07 | 0.15 |
| In110 | 3.15 | 3.10 0.18 −0.51 | 0.07 |
| Ga98 | 3.18 | −0.39 2.40 2.04 | 0.15 |
| In111 | 3.22 | 1.55 −1.74 −2.23 | 0.18 |
| Cu68 | 4.78 | 1.08 −1.75 4.31 | 0.42 |

These pairs are much closer than any of their kind in the perfect crystal: Cu–Na at 2.97 Å, Cu–Na at 2.98 Å, Cu–Na at 3.00 Å and Cu–Na at 3.02 Å.

E_defect − E_perfect = −1173.8476 − (−1192.7242) = 18.877 eV.

The error bar lacks the part for the sampling of k, which wasn't measured. The error bar is √(0.000² + 0.002²), which is rounded to 0.01 eV.

Against the pure elements, E_f = 18.877 − (−3.278) + (−22.216) = −0.06 ± 0.01 eV. It becomes −0.06 − (0.08) + (−0.26) = −0.40 eV when In-rich and −0.06 − (0.15) + (−0.34) = −0.55 eV when In-poor.

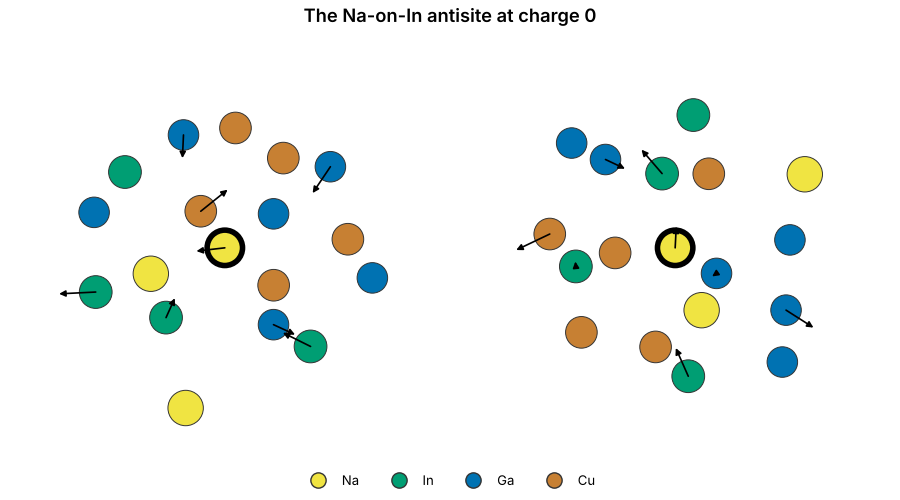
The relaxed atoms within 4.0 Å of the Na-on-In antisite at charge 0, in two views. The defect's own atom has a thick black ring. An arrow starts at an atom's new place and shows the move that brought it there, 5 times enlarged, where that is over 0.1 Å.

#### The Na-on-Ga antisite, on site Ga2

##### Charge 0

VASP printed this energy after each step of the relaxation, in eV, and then these last iterations.

```
   1 F= -.11845954E+04 E0= -.11845439E+04  d E =-.102871E+00
   1 F= -.11846771E+04 E0= -.11846282E+04  d E =-.118468E+04
   2 F= -.11847188E+04 E0= -.11846721E+04  d E =-.118472E+04
   3 F= -.11847341E+04 E0= -.11846891E+04  d E =-.118473E+04
   4 F= -.11847280E+04 E0= -.11846864E+04  d E =-.118473E+04
   5 F= -.11847478E+04 E0= -.11847056E+04  d E =-.118475E+04
   6 F= -.11847011E+04 E0= -.11846530E+04  d E =-.118470E+04
   7 F= -.11847692E+04 E0= -.11847251E+04  d E =-.118477E+04
   8 F= -.11847743E+04 E0= -.11847308E+04  d E =-.118477E+04
   9 F= -.11846951E+04 E0= -.11846562E+04  d E =-.118470E+04
  10 F= -.11847744E+04 E0= -.11847322E+04  d E =-.118477E+04
  11 F= -.11847811E+04 E0= -.11847386E+04  d E =-.118478E+04
  12 F= -.11847820E+04 E0= -.11847386E+04  d E =-.118478E+04
  13 F= -.11847846E+04 E0= -.11847412E+04  d E =-.118478E+04
  14 F= -.11847800E+04 E0= -.11847368E+04  d E =-.118478E+04
  15 F= -.11847867E+04 E0= -.11847439E+04  d E =-.118479E+04
  16 F= -.11846264E+04 E0= -.11845872E+04  d E =-.118463E+04
  17 F= -.11847855E+04 E0= -.11847434E+04  d E =-.118479E+04
  18 F= -.11847925E+04 E0= -.11847500E+04  d E =-.118479E+04
  19 F= -.11847938E+04 E0= -.11847506E+04  d E =-.118479E+04
   1 F= -.11847966E+04 E0= -.11847535E+04  d E =-.862105E-01

       N       E                     dE             d eps       ncg     rms          rms(c)
...
DAV:   2    -0.118479221846E+04    0.27731E-01   -0.27202E-01 14512   0.444E+00    0.124E+00
DAV:   3    -0.118479490567E+04   -0.26872E-02   -0.78932E-02 11608   0.272E+00    0.827E-01
DAV:   4    -0.118479608878E+04   -0.11831E-02   -0.39678E-02 10992   0.199E+00    0.339E-01
DAV:   5    -0.118479664569E+04   -0.55690E-03   -0.14260E-02 11400   0.108E+00    0.124E-01
DAV:   6    -0.118479666292E+04   -0.17238E-04   -0.41648E-03 10304   0.450E-01    0.939E-02
DAV:   7    -0.118479663282E+04    0.30102E-04   -0.14169E-03  6608   0.221E-01
   1 F= -.11847966E+04 E0= -.11847535E+04  d E =-.862105E-01

  free  energy   TOTEN  =     -1184.79663282 eV
  energy  without entropy=    -1184.71042229  energy(sigma->0) =    -1184.75352755
```

It started from PET-MAD's structure, slightly shaken. In 21 steps F fell by 0.20 eV, E0 ended at −1184.7535 eV, and the largest force ended at 0.036 eV/Å. The relaxation and the second sampling of k took 297 min of wall time on 16 CPU cores.

Its atoms are Li 1 to 18, C 19 to 42, Na 43 to 61, Cu 62 to 85, Ga 86 to 102 and In 103 to 120. These are the relaxed atoms nearest to the defect, and any others that moved far.

| Atom | From the defect (Å) | Offset x, y, z (Å) | Moved (Å) |
|---|---|---|---|
| Na61 (the defect's) | 0.00 | 0.00 0.00 0.00 | 0.39 |
| Ga97 | 2.79 | 0.31 0.13 −2.77 | 0.17 |
| Ga101 | 2.82 | 1.04 −2.58 0.45 | 0.29 |
| Cu85 | 2.86 | −0.37 2.50 −1.35 | 0.27 |
| In114 | 2.92 | −2.39 1.66 0.29 | 0.24 |
| Cu63 | 3.03 | 2.01 1.48 −1.71 | 0.17 |
| Na55 | 3.15 | −0.80 −1.48 2.66 | 0.64 |
| In104 | 3.17 | 2.87 −1.00 −0.91 | 0.23 |
| Cu83 | 3.25 | 0.69 −2.28 −2.22 | 0.08 |
| Na45 | 3.30 | 2.24 −0.46 2.38 | 0.16 |
| Cu79 | 3.32 | −2.01 0.86 −2.50 | 0.07 |
| Li16 | 3.34 | −0.34 2.28 2.41 | 0.07 |
| In113 | 3.47 | −3.22 −1.02 −0.80 | 0.07 |
| In111 | 3.63 | 1.55 3.27 0.30 | 0.03 |
| Cu80 | 5.12 | −0.10 5.05 −0.85 | 0.45 |

These pairs are much closer than any of their kind in the perfect crystal: Cu–Na at 2.86 Å, Cu–Na at 3.03 Å, Cu–Na at 3.25 Å and Cu–Na at 3.32 Å.

E_defect − E_perfect = −1184.7535 − (−1192.7242) = 7.971 eV.

With the second sampling of k the same atoms gave this.

```
   1 F= -.11848351E+04 E0= -.11847967E+04  d E =-.768296E-01
```

There the difference is −1184.7967 − (−1192.6646) = 7.868 eV, which is the one used, as that mesh is denser. The error bar is √(0.103² + 0.002²), which is rounded to 0.10 eV.

Against the pure elements, E_f = 7.868 − (−3.278) + (−11.032) = 0.11 ± 0.10 eV. It becomes 0.11 − (0.08) + (−0.28) = −0.25 eV when In-rich and 0.11 − (0.15) + (−0.29) = −0.32 eV when In-poor.

#### The Na-on-Cu antisite, on site Cu7

##### Charge 0

VASP printed this energy after each step of the relaxation, in eV, and then these last iterations.

```
   1 F= -.11851846E+04 E0= -.11851427E+04  d E =-.837805E-01
   1 F= -.11852888E+04 E0= -.11852486E+04  d E =-.118529E+04
   2 F= -.11853476E+04 E0= -.11853091E+04  d E =-.118535E+04
   3 F= -.11853663E+04 E0= -.11853281E+04  d E =-.118537E+04
   4 F= -.11853589E+04 E0= -.11853213E+04  d E =-.118536E+04
   5 F= -.11853889E+04 E0= -.11853507E+04  d E =-.118539E+04
   6 F= -.11853974E+04 E0= -.11853587E+04  d E =-.118540E+04
   7 F= -.11854092E+04 E0= -.11853707E+04  d E =-.118541E+04
   8 F= -.11854209E+04 E0= -.11853828E+04  d E =-.118542E+04
   9 F= -.11854322E+04 E0= -.11853943E+04  d E =-.118543E+04
  10 F= -.11854338E+04 E0= -.11853958E+04  d E =-.118543E+04
  11 F= -.11854513E+04 E0= -.11854131E+04  d E =-.118545E+04
  12 F= -.11854575E+04 E0= -.11854191E+04  d E =-.118546E+04
  13 F= -.11854631E+04 E0= -.11854243E+04  d E =-.118546E+04
  14 F= -.11854670E+04 E0= -.11854281E+04  d E =-.118547E+04
  15 F= -.11854274E+04 E0= -.11853871E+04  d E =-.118543E+04
  16 F= -.11854724E+04 E0= -.11854331E+04  d E =-.118547E+04
  17 F= -.11854776E+04 E0= -.11854382E+04  d E =-.118548E+04
  18 F= -.11854156E+04 E0= -.11853764E+04  d E =-.118542E+04
  19 F= -.11854818E+04 E0= -.11854426E+04  d E =-.118548E+04
  20 F= -.11854870E+04 E0= -.11854477E+04  d E =-.118549E+04
  21 F= -.11854646E+04 E0= -.11854249E+04  d E =-.118546E+04
  22 F= -.11854898E+04 E0= -.11854504E+04  d E =-.118549E+04
   1 F= -.11854923E+04 E0= -.11854528E+04  d E =-.789516E-01

       N       E                     dE             d eps       ncg     rms          rms(c)
...
DAV:   2    -0.118548981937E+04    0.83015E-02   -0.15883E-01 14360   0.347E+00    0.122E+00
DAV:   3    -0.118549162620E+04   -0.18068E-02   -0.47566E-02 11464   0.289E+00    0.789E-01
DAV:   4    -0.118549199445E+04   -0.36825E-03   -0.37383E-02 12656   0.218E+00    0.294E-01
DAV:   5    -0.118549239898E+04   -0.40453E-03   -0.15355E-02 11192   0.978E-01    0.134E-01
DAV:   6    -0.118549231192E+04    0.87064E-04   -0.32261E-03  9872   0.394E-01    0.835E-02
DAV:   7    -0.118549227873E+04    0.33186E-04   -0.10589E-03  7056   0.250E-01
   1 F= -.11854923E+04 E0= -.11854528E+04  d E =-.789516E-01

  free  energy   TOTEN  =     -1185.49227873 eV
  energy  without entropy=    -1185.41332713  energy(sigma->0) =    -1185.45280293
```

It started from PET-MAD's structure, slightly shaken. In 24 steps F fell by 0.31 eV, E0 ended at −1185.4528 eV, and the largest force ended at 0.129 eV/Å. The relaxation took 450 min of wall time on 16 CPU cores.

Its atoms are Li 1 to 18, C 19 to 42, Na 43 to 61, Cu 62 to 84, Ga 85 to 102 and In 103 to 120. These are the relaxed atoms nearest to the defect, and any others that moved far.

| Atom | From the defect (Å) | Offset x, y, z (Å) | Moved (Å) |
|---|---|---|---|
| Na61 (the defect's) | 0.00 | 0.00 0.00 0.00 | 1.05 |
| Cu84 | 2.70 | 0.56 −2.29 −1.32 | 0.15 |
| Ga92 | 2.71 | −0.35 2.61 0.63 | 0.37 |
| In111 | 2.88 | 2.57 −1.26 0.30 | 0.20 |
| In116 | 2.92 | −2.45 1.35 −0.83 | 0.18 |
| Cu81 | 2.98 | 0.07 0.06 −2.98 | 0.33 |
| Ga102 | 3.02 | −1.66 −1.34 −2.13 | 0.14 |
| Li2 | 3.07 | 2.18 1.37 1.67 | 0.07 |
| Li16 | 3.17 | 0.60 −1.98 2.40 | 0.10 |
| Cu71 | 3.22 | −0.33 2.44 −2.07 | 0.13 |
| Li12 | 3.25 | −1.91 0.98 2.43 | 1.76 |
| In114 | 3.36 | −1.44 −3.01 0.41 | 0.08 |
| Cu64 | 3.41 | 2.29 −0.79 −2.39 | 0.06 |
| C37 | 3.62 | −0.72 −0.71 3.48 | 0.05 |
| Ga86 | 4.98 | −0.77 4.91 −0.20 | 0.31 |
| Na46 | 5.23 | −2.10 4.11 2.45 | 0.40 |

These pairs are much closer than any of their kind in the perfect crystal: Na–Cu at 2.70 Å, Na–Cu at 2.98 Å, Cu–Na at 3.22 Å and Cu–Na at 3.41 Å.

E_defect − E_perfect = −1185.4528 − (−1192.7242) = 7.271 eV.

The error bar lacks the part for the sampling of k, which wasn't measured. The error bar is √(0.000² + 0.014²), which is rounded to 0.02 eV.

Against the pure elements, E_f = 7.271 − (−3.278) + (−10.534) = 0.02 ± 0.02 eV. It becomes 0.02 − (0.08) + (0.15) = 0.09 eV when In-rich and 0.02 − (0.15) + (0.15) = 0.02 eV when In-poor.

#### The Li vacancy, on site Li7

##### Charge 0

VASP printed this energy after each step of the relaxation, in eV, and then these last iterations.

```
   1 F= -.11890581E+04 E0= -.11890086E+04  d E =-.989852E-01
   1 F= -.11891140E+04 E0= -.11890657E+04  d E =-.118911E+04
   2 F= -.11891525E+04 E0= -.11891052E+04  d E =-.118915E+04
   3 F= -.11891631E+04 E0= -.11891165E+04  d E =-.118916E+04
   4 F= -.11891703E+04 E0= -.11891237E+04  d E =-.118917E+04
   5 F= -.11890175E+04 E0= -.11889695E+04  d E =-.118902E+04
   6 F= -.11891757E+04 E0= -.11891287E+04  d E =-.118918E+04
   7 F= -.11891792E+04 E0= -.11891324E+04  d E =-.118918E+04
   8 F= -.11891678E+04 E0= -.11891215E+04  d E =-.118917E+04
   9 F= -.11891806E+04 E0= -.11891341E+04  d E =-.118918E+04
  10 F= -.11891818E+04 E0= -.11891349E+04  d E =-.118918E+04
  11 F= -.11891841E+04 E0= -.11891373E+04  d E =-.118918E+04
  12 F= -.11891835E+04 E0= -.11891370E+04  d E =-.118918E+04
  13 F= -.11891856E+04 E0= -.11891389E+04  d E =-.118919E+04
  14 F= -.11891806E+04 E0= -.11891335E+04  d E =-.118918E+04
  15 F= -.11891861E+04 E0= -.11891393E+04  d E =-.118919E+04
  16 F= -.11891792E+04 E0= -.11891329E+04  d E =-.118918E+04
   1 F= -.11891792E+04 E0= -.11891329E+04  d E =-.924849E-01

       N       E                     dE             d eps       ncg     rms          rms(c)
DAV:   1    -0.118917953727E+04   -0.11892E+04   -0.25919E-03 10912   0.522E-01    0.114E-01
DAV:   2    -0.118917936638E+04    0.17088E-03   -0.36736E-03  8592   0.820E-01    0.102E-01
DAV:   3    -0.118917915093E+04    0.21545E-03   -0.96481E-04  6824   0.386E-01    0.187E-02
DAV:   4    -0.118917915291E+04   -0.19833E-05   -0.22802E-04  4888   0.686E-02
   1 F= -.11891792E+04 E0= -.11891329E+04  d E =-.924849E-01

  free  energy   TOTEN  =     -1189.17915291 eV
  energy  without entropy=    -1189.08666803  energy(sigma->0) =    -1189.13291047
```

It started from PET-MAD's structure, slightly shaken. In 18 steps F fell by 0.12 eV, E0 ended at −1189.1329 eV, and the largest force ended at 0.080 eV/Å. The relaxation and the second sampling of k took 434 min of wall time on 16 CPU cores.

Its atoms are Li 1 to 17, C 18 to 41, Na 42 to 59, Cu 60 to 83, Ga 84 to 101 and In 102 to 119. These are the relaxed atoms nearest to the defect, and any others that moved far.

| Atom | From the defect (Å) | Offset x, y, z (Å) | Moved (Å) |
|---|---|---|---|
| Li12 | 2.21 | −0.91 1.80 −0.89 | 0.63 |
| C28 | 2.37 | 1.54 −0.84 1.59 | 0.11 |
| C41 | 2.46 | 0.62 −1.69 1.68 | 0.15 |
| C36 | 2.52 | −1.55 1.69 1.05 | 0.40 |
| Li16 | 2.64 | −0.48 0.10 2.59 | 0.15 |
| In110 | 2.96 | 1.83 0.96 −2.11 | 0.01 |
| In113 | 2.98 | −1.99 −0.83 −2.05 | 0.06 |
| Li9 | 2.98 | 2.91 0.40 0.51 | 0.15 |
| Na54 | 3.15 | −0.74 −3.06 0.02 | 0.26 |
| Li17 | 3.36 | −3.29 0.47 0.50 | 0.14 |
| C37 | 3.42 | −2.18 1.56 2.12 | 0.18 |
| Na44 | 3.58 | 2.39 −2.66 0.00 | 0.09 |
| Ga94 | 3.70 | 0.39 −2.39 −2.80 | 0.04 |
| Cu83 | 3.74 | −0.02 −0.08 −3.74 | 0.05 |

E_defect − E_perfect = −1189.1329 − (−1192.7242) = 3.591 eV.

With the second sampling of k the same atoms gave this.

```
   1 F= -.11891529E+04 E0= -.11891113E+04  d E =-.832957E-01
```

There the difference is −1189.1113 − (−1192.6646) = 3.553 eV, which is the one used, as that mesh is denser. The error bar is √(0.038² + 0.013²), which is rounded to 0.04 eV.

Against the pure elements, E_f = 3.553 + (−2.321) = 1.23 ± 0.04 eV. It becomes 1.23 + (−0.16) = 1.07 eV when In-rich and 1.23 + (−0.16) = 1.07 eV when In-poor.

#### The Li interstitial, from void 3

##### Charge 0

VASP printed this energy after each step of the relaxation, in eV, and then these last iterations.

```
   1 F= -.11954550E+04 E0= -.11954241E+04  d E =-.617248E-01
   1 F= -.11955175E+04 E0= -.11954889E+04  d E =-.119552E+04
   2 F= -.11955650E+04 E0= -.11955388E+04  d E =-.119557E+04
   3 F= -.11955780E+04 E0= -.11955520E+04  d E =-.119558E+04
   4 F= -.11955526E+04 E0= -.11955267E+04  d E =-.119555E+04
   5 F= -.11955933E+04 E0= -.11955671E+04  d E =-.119559E+04
   6 F= -.11956002E+04 E0= -.11955738E+04  d E =-.119560E+04
   7 F= -.11956051E+04 E0= -.11955786E+04  d E =-.119561E+04
   8 F= -.11956126E+04 E0= -.11955862E+04  d E =-.119561E+04
   9 F= -.11956245E+04 E0= -.11955983E+04  d E =-.119562E+04
  10 F= -.11956419E+04 E0= -.11956155E+04  d E =-.119564E+04
  11 F= -.11956178E+04 E0= -.11955905E+04  d E =-.119562E+04
  12 F= -.11956641E+04 E0= -.11956373E+04  d E =-.119566E+04
  13 F= -.11956721E+04 E0= -.11956452E+04  d E =-.119567E+04
  14 F= -.11956673E+04 E0= -.11956392E+04  d E =-.119567E+04
  15 F= -.11956816E+04 E0= -.11956538E+04  d E =-.119568E+04
  16 F= -.11956618E+04 E0= -.11956351E+04  d E =-.119566E+04
  17 F= -.11956850E+04 E0= -.11956576E+04  d E =-.119568E+04
  18 F= -.11956840E+04 E0= -.11956559E+04  d E =-.119568E+04
  19 F= -.11956871E+04 E0= -.11956591E+04  d E =-.119569E+04
   1 F= -.11956871E+04 E0= -.11956591E+04  d E =-.560306E-01

       N       E                     dE             d eps       ncg     rms          rms(c)
DAV:   1    -0.119568724953E+04   -0.11957E+04   -0.70364E-04  6864   0.390E-01    0.719E-02
DAV:   2    -0.119568717593E+04    0.73608E-04   -0.16211E-03  7560   0.569E-01    0.632E-02
DAV:   3    -0.119568708743E+04    0.88500E-04   -0.31390E-04  5328   0.236E-01    0.715E-03
DAV:   4    -0.119568709232E+04   -0.48902E-05   -0.42729E-05  4440   0.313E-02
   1 F= -.11956871E+04 E0= -.11956591E+04  d E =-.560306E-01

  free  energy   TOTEN  =     -1195.68709232 eV
  energy  without entropy=    -1195.63106174  energy(sigma->0) =    -1195.65907703
```

It started from PET-MAD's structure, slightly shaken. In 21 steps F fell by 0.23 eV, E0 ended at −1195.6591 eV, and the largest force ended at 0.067 eV/Å. The relaxation took 450 min of wall time on 16 CPU cores.

Its atoms are Li 1 to 19, C 20 to 43, Na 44 to 61, Cu 62 to 85, Ga 86 to 103 and In 104 to 121. These are the relaxed atoms nearest to the defect, and any others that moved far.

| Atom | From the defect (Å) | Offset x, y, z (Å) | Moved (Å) |
|---|---|---|---|
| Li19 (the defect's) | 0.00 | 0.00 0.00 0.00 |  |
| C34 | 2.16 | −1.53 1.24 0.89 | 0.30 |
| C26 | 2.26 | 1.33 −1.67 0.77 | 0.24 |
| C27 | 2.33 | 0.60 −1.41 1.76 | 0.21 |
| Li2 | 2.57 | −2.34 0.42 −0.96 | 0.28 |
| Li3 | 2.62 | 1.64 −1.39 −1.49 | 0.76 |
| Ga102 | 2.86 | 1.80 1.34 −1.78 | 0.23 |
| Li13 | 2.90 | −0.56 0.24 2.84 | 0.08 |
| Li9 | 2.93 | −0.53 −2.86 0.36 | 0.18 |
| Na56 | 3.05 | −0.03 3.05 −0.08 | 0.34 |
| C35 | 3.25 | −1.71 2.08 1.82 | 0.17 |
| In108 | 3.29 | −0.26 0.26 −3.27 | 0.02 |
| In112 | 3.46 | −1.78 −2.08 −2.11 | 0.02 |
| Na60 | 3.53 | 2.63 0.27 2.34 | 0.07 |
| Cu68 | 4.52 | 3.17 −0.14 −3.22 | 0.84 |
| Cu70 | 5.84 | 2.13 −0.92 −5.36 | 0.37 |

E_defect − E_perfect = −1195.6591 − (−1192.7242) = −2.935 eV.

The error bar lacks the part for the sampling of k, which wasn't measured. The error bar is √(0.000² + 0.017²), which is rounded to 0.02 eV.

Against the pure elements, E_f = −2.935 − (−2.321) = −0.61 ± 0.02 eV. It becomes −0.61 − (−0.16) = −0.45 eV when In-rich and −0.61 − (−0.16) = −0.45 eV when In-poor.

#### The Li-on-Na antisite, on site Na4

##### Charge 0

VASP printed this energy after each step of the relaxation, in eV, and then these last iterations.

```
   1 F= -.11918132E+04 E0= -.11917757E+04  d E =-.750652E-01
   1 F= -.11918554E+04 E0= -.11918190E+04  d E =-.119186E+04
   2 F= -.11918792E+04 E0= -.11918437E+04  d E =-.119188E+04
   3 F= -.11918863E+04 E0= -.11918512E+04  d E =-.119189E+04
   4 F= -.11918904E+04 E0= -.11918554E+04  d E =-.119189E+04
   5 F= -.11918936E+04 E0= -.11918583E+04  d E =-.119189E+04
   6 F= -.11918960E+04 E0= -.11918605E+04  d E =-.119190E+04
   7 F= -.11918967E+04 E0= -.11918612E+04  d E =-.119190E+04
   8 F= -.11918981E+04 E0= -.11918626E+04  d E =-.119190E+04
   9 F= -.11918830E+04 E0= -.11918477E+04  d E =-.119188E+04
  10 F= -.11918997E+04 E0= -.11918643E+04  d E =-.119190E+04
  11 F= -.11919005E+04 E0= -.11918650E+04  d E =-.119190E+04
  12 F= -.11918992E+04 E0= -.11918635E+04  d E =-.119190E+04
  13 F= -.11919006E+04 E0= -.11918650E+04  d E =-.119190E+04
   1 F= -.11918999E+04 E0= -.11918645E+04  d E =-.709040E-01

       N       E                     dE             d eps       ncg     rms          rms(c)
...
DAV:   4    -0.119189491891E+04   -0.34299E-01   -0.48907E-01 11392   0.538E+00    0.148E+00
DAV:   5    -0.119189841436E+04   -0.34955E-02   -0.15372E-01 11632   0.326E+00    0.406E-01
DAV:   6    -0.119189985999E+04   -0.14456E-02   -0.42713E-02 11304   0.149E+00    0.306E-01
DAV:   7    -0.119189959604E+04    0.26394E-03   -0.17980E-02  9920   0.977E-01    0.190E-01
DAV:   8    -0.119189976482E+04   -0.16877E-03   -0.72120E-03 11048   0.414E-01    0.928E-02
DAV:   9    -0.119189994256E+04   -0.17774E-03   -0.23213E-03  7904   0.278E-01
   1 F= -.11918999E+04 E0= -.11918645E+04  d E =-.709040E-01

  free  energy   TOTEN  =     -1191.89994256 eV
  energy  without entropy=    -1191.82903856  energy(sigma->0) =    -1191.86449056
```

It started from PET-MAD's structure, slightly shaken. In 15 steps F fell by 0.09 eV, E0 ended at −1191.8645 eV, and the largest force ended at 0.050 eV/Å. The relaxation and the second sampling of k took 380 min of wall time on 16 CPU cores.

Its atoms are Li 1 to 19, C 20 to 43, Na 44 to 60, Cu 61 to 84, Ga 85 to 102 and In 103 to 120. These are the relaxed atoms nearest to the defect, and any others that moved far.

| Atom | From the defect (Å) | Offset x, y, z (Å) | Moved (Å) |
|---|---|---|---|
| Li19 (the defect's) | 0.00 | 0.00 0.00 0.00 | 0.20 |
| C43 | 2.30 | 1.24 1.46 1.29 | 0.17 |
| C34 | 2.30 | −1.67 −1.37 0.81 | 0.25 |
| C35 | 2.61 | −1.74 −0.66 1.84 | 0.08 |
| Li10 | 2.81 | −0.07 0.41 2.78 | 0.04 |
| Ga101 | 3.00 | 1.76 −1.47 −1.93 | 0.16 |
| Na46 | 3.14 | 3.10 0.45 −0.18 | 0.02 |
| Ga95 | 3.15 | 1.11 0.82 −2.83 | 0.06 |
| Na55 | 3.17 | −3.13 0.51 −0.19 | 0.07 |
| Li16 | 3.24 | 0.70 3.16 −0.15 | 0.05 |
| Li2 | 3.25 | −2.01 −2.34 −1.00 | 0.26 |
| In114 | 3.40 | −1.30 2.30 −2.14 | 0.02 |
| C30 | 3.45 | 2.16 2.31 1.38 | 0.08 |
| Li13 | 3.77 | −0.66 −2.59 2.66 | 0.04 |

E_defect − E_perfect = −1191.8645 − (−1192.7242) = 0.860 eV.

With the second sampling of k the same atoms gave this.

```
   1 F= -.11918453E+04 E0= -.11918015E+04  d E =-.876660E-01
```

There the difference is −1191.8015 − (−1192.6646) = 0.863 eV, which is the one used, as that mesh is denser. The error bar is √(0.003² + 0.003²), which is rounded to 0.01 eV.

Against the pure elements, E_f = 0.863 + (−3.278) − (−2.321) = −0.09 ± 0.01 eV. It becomes −0.09 + (0.08) − (−0.16) = 0.15 eV when In-rich and −0.09 + (0.15) − (−0.16) = 0.22 eV when In-poor.

#### The Li-on-In antisite, on site In6

##### Charge 0

VASP printed this energy after each step of the relaxation, in eV, and then these last iterations.

```
   1 F= -.11732693E+04 E0= -.11732196E+04  d E =-.994092E-01
   1 F= -.11733272E+04 E0= -.11732781E+04  d E =-.117333E+04
   2 F= -.11733540E+04 E0= -.11733056E+04  d E =-.117335E+04
   3 F= -.11733597E+04 E0= -.11733119E+04  d E =-.117336E+04
   4 F= -.11733640E+04 E0= -.11733164E+04  d E =-.117336E+04
   5 F= -.11733691E+04 E0= -.11733214E+04  d E =-.117337E+04
   6 F= -.11733733E+04 E0= -.11733255E+04  d E =-.117337E+04
   7 F= -.11733114E+04 E0= -.11732637E+04  d E =-.117331E+04
   8 F= -.11733733E+04 E0= -.11733257E+04  d E =-.117337E+04
   9 F= -.11733768E+04 E0= -.11733293E+04  d E =-.117338E+04
  10 F= -.11733326E+04 E0= -.11732870E+04  d E =-.117333E+04
  11 F= -.11733772E+04 E0= -.11733303E+04  d E =-.117338E+04
  12 F= -.11733801E+04 E0= -.11733333E+04  d E =-.117338E+04
  13 F= -.11733061E+04 E0= -.11732600E+04  d E =-.117331E+04
  14 F= -.11733772E+04 E0= -.11733305E+04  d E =-.117338E+04
  15 F= -.11733836E+04 E0= -.11733369E+04  d E =-.117338E+04
  16 F= -.11733772E+04 E0= -.11733306E+04  d E =-.117338E+04
  17 F= -.11733852E+04 E0= -.11733386E+04  d E =-.117339E+04
  18 F= -.11733832E+04 E0= -.11733369E+04  d E =-.117338E+04
   1 F= -.11733869E+04 E0= -.11733406E+04  d E =-.925322E-01

       N       E                     dE             d eps       ncg     rms          rms(c)
...
DAV:   3    -0.117337849786E+04    0.38182E-01   -0.14612E-01 12168   0.645E+00    0.142E+00
DAV:   4    -0.117338649510E+04   -0.79972E-02   -0.11678E-01 10848   0.327E+00    0.688E-01
DAV:   5    -0.117338695504E+04   -0.45993E-03   -0.50528E-02 11184   0.203E+00    0.223E-01
DAV:   6    -0.117338679918E+04    0.15585E-03   -0.10874E-02 10288   0.761E-01    0.131E-01
DAV:   7    -0.117338685654E+04   -0.57353E-04   -0.45299E-03  9656   0.431E-01    0.850E-02
DAV:   8    -0.117338686612E+04   -0.95804E-05   -0.15302E-03  7992   0.277E-01
   1 F= -.11733869E+04 E0= -.11733406E+04  d E =-.925322E-01

  free  energy   TOTEN  =     -1173.38686612 eV
  energy  without entropy=    -1173.29433389  energy(sigma->0) =    -1173.34060000
```

It started from PET-MAD's structure, slightly shaken. In 20 steps F fell by 0.12 eV, E0 ended at −1173.3406 eV, and the largest force ended at 0.044 eV/Å. The relaxation took 450 min of wall time on 16 CPU cores.

Its atoms are Li 1 to 19, C 20 to 43, Na 44 to 61, Cu 62 to 85, Ga 86 to 103 and In 104 to 120. These are the relaxed atoms nearest to the defect, and any others that moved far.

| Atom | From the defect (Å) | Offset x, y, z (Å) | Moved (Å) |
|---|---|---|---|
| Li19 (the defect's) | 0.00 | 0.00 0.00 0.00 | 0.18 |
| Cu83 | 2.71 | 0.08 0.12 2.71 | 0.06 |
| Ga95 | 2.81 | 0.39 2.68 −0.74 | 0.23 |
| Cu69 | 2.81 | −1.89 −1.66 1.24 | 0.06 |
| Cu65 | 2.84 | 1.91 1.73 1.18 | 0.04 |
| Cu70 | 2.84 | 0.41 −2.25 1.69 | 0.17 |
| Cu78 | 2.92 | −2.15 0.74 1.83 | 0.06 |
| Ga99 | 2.96 | 2.22 −0.68 1.84 | 0.14 |
| Ga98 | 2.98 | −0.35 2.36 1.79 | 0.14 |
| In118 | 3.00 | −2.91 0.00 −0.73 | 0.25 |
| In104 | 3.04 | −0.57 −2.91 −0.70 | 0.18 |
| Ga101 | 3.15 | −1.38 1.64 −2.30 | 0.04 |
| In110 | 3.15 | 3.05 0.16 −0.78 | 0.14 |
| In111 | 3.34 | 1.49 −1.68 −2.47 | 0.05 |
| Cu68 | 4.54 | 1.04 −1.85 4.01 | 0.32 |

E_defect − E_perfect = −1173.3406 − (−1192.7242) = 19.384 eV.

The error bar lacks the part for the sampling of k, which wasn't measured. The error bar is √(0.000² + 0.001²), which is rounded to 0.01 eV.

Against the pure elements, E_f = 19.384 − (−2.321) + (−22.216) = −0.51 ± 0.01 eV. It becomes −0.51 − (−0.16) + (−0.26) = −0.61 eV when In-rich and −0.51 − (−0.16) + (−0.34) = −0.69 eV when In-poor.

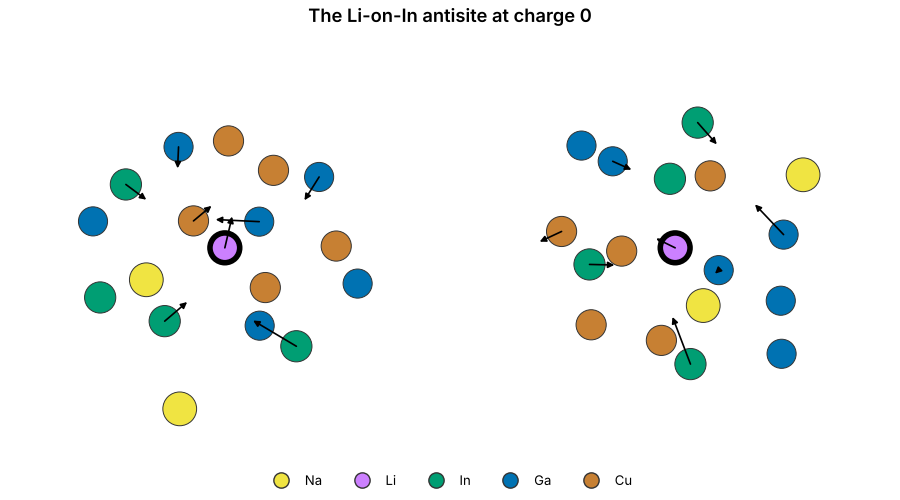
The relaxed atoms within 4.2 Å of the Li-on-In antisite at charge 0, in two views. The defect's own atom has a thick black ring. An arrow starts at an atom's new place and shows the move that brought it there, 5 times enlarged, where that is over 0.1 Å.

#### The Li-on-Ga antisite, on site Ga2

##### Charge 0

VASP printed this energy after each step of the relaxation, in eV, and then these last iterations.

```
   1 F= -.11842143E+04 E0= -.11841621E+04  d E =-.104418E+00
   1 F= -.11842852E+04 E0= -.11842347E+04  d E =-.118429E+04
   2 F= -.11843179E+04 E0= -.11842692E+04  d E =-.118432E+04
   3 F= -.11843258E+04 E0= -.11842779E+04  d E =-.118433E+04
   4 F= -.11843264E+04 E0= -.11842794E+04  d E =-.118433E+04
   5 F= -.11843345E+04 E0= -.11842871E+04  d E =-.118433E+04
   6 F= -.11843395E+04 E0= -.11842917E+04  d E =-.118434E+04
   7 F= -.11843415E+04 E0= -.11842940E+04  d E =-.118434E+04
   8 F= -.11843424E+04 E0= -.11842955E+04  d E =-.118434E+04
   9 F= -.11843440E+04 E0= -.11842974E+04  d E =-.118434E+04
  10 F= -.11843384E+04 E0= -.11842923E+04  d E =-.118434E+04
  11 F= -.11843451E+04 E0= -.11842986E+04  d E =-.118435E+04
  12 F= -.11843448E+04 E0= -.11842978E+04  d E =-.118434E+04
  13 F= -.11843480E+04 E0= -.11843010E+04  d E =-.118435E+04
  14 F= -.11843487E+04 E0= -.11843016E+04  d E =-.118435E+04
  15 F= -.11843483E+04 E0= -.11843014E+04  d E =-.118435E+04
  16 F= -.11843481E+04 E0= -.11843013E+04  d E =-.118435E+04
   1 F= -.11843502E+04 E0= -.11843032E+04  d E =-.939097E-01

       N       E                     dE             d eps       ncg     rms          rms(c)
...
DAV:   3    -0.118434035079E+04    0.42444E-01   -0.19650E-01 12664   0.651E+00    0.153E+00
DAV:   4    -0.118434981314E+04   -0.94624E-02   -0.14231E-01 11552   0.331E+00    0.847E-01
DAV:   5    -0.118435028705E+04   -0.47390E-03   -0.58112E-02 10224   0.244E+00    0.295E-01
DAV:   6    -0.118434996710E+04    0.31994E-03   -0.15756E-02 10640   0.105E+00    0.136E-01
DAV:   7    -0.118435013494E+04   -0.16784E-03   -0.59235E-03  9520   0.500E-01    0.999E-02
DAV:   8    -0.118435017588E+04   -0.40938E-04   -0.23087E-03  8256   0.301E-01
   1 F= -.11843502E+04 E0= -.11843032E+04  d E =-.939097E-01

  free  energy   TOTEN  =     -1184.35017588 eV
  energy  without entropy=    -1184.25626618  energy(sigma->0) =    -1184.30322103
```

It started from PET-MAD's structure, slightly shaken. In 18 steps F fell by 0.14 eV, E0 ended at −1184.3032 eV, and the largest force ended at 0.031 eV/Å. The relaxation and the second sampling of k took 401 min of wall time on 16 CPU cores.

Its atoms are Li 1 to 19, C 20 to 43, Na 44 to 61, Cu 62 to 85, Ga 86 to 102 and In 103 to 120. These are the relaxed atoms nearest to the defect, and any others that moved far.

| Atom | From the defect (Å) | Offset x, y, z (Å) | Moved (Å) |
|---|---|---|---|
| Li19 (the defect's) | 0.00 | 0.00 0.00 0.00 | 0.50 |
| Ga97 | 2.48 | 0.62 0.47 −2.36 | 0.12 |
| Ga101 | 2.63 | 1.19 −2.15 0.93 | 0.14 |
| Cu85 | 2.78 | −0.02 2.64 −0.86 | 0.09 |
| Cu83 | 2.79 | 0.97 −1.95 −1.75 | 0.07 |
| In114 | 2.83 | −1.99 1.85 0.79 | 0.09 |
| Cu79 | 2.92 | −1.73 1.16 −2.04 | 0.04 |
| Cu78 | 3.06 | −1.22 −1.17 −2.55 | 0.05 |
| Na56 | 3.08 | −0.74 −0.74 2.90 | 0.12 |
| In113 | 3.08 | −2.98 −0.72 −0.34 | 0.03 |
| Cu63 | 3.15 | 2.31 1.77 −1.20 | 0.11 |
| In104 | 3.19 | 3.09 −0.67 −0.40 | 0.26 |
| In107 | 3.31 | −1.07 −3.11 −0.36 | 0.04 |
| Na46 | 3.66 | 2.37 −0.08 2.79 | 0.03 |

E_defect − E_perfect = −1184.3032 − (−1192.7242) = 8.421 eV.

With the second sampling of k the same atoms gave this.

```
   1 F= -.11843914E+04 E0= -.11843528E+04  d E =-.771625E-01
```

There the difference is −1184.3528 − (−1192.6646) = 8.312 eV, which is the one used, as that mesh is denser. The error bar is √(0.109² + 0.001²), which is rounded to 0.11 eV.

Against the pure elements, E_f = 8.312 − (−2.321) + (−11.032) = −0.40 ± 0.11 eV. It becomes −0.40 − (−0.16) + (−0.28) = −0.52 eV when In-rich and −0.40 − (−0.16) + (−0.29) = −0.52 eV when In-poor.

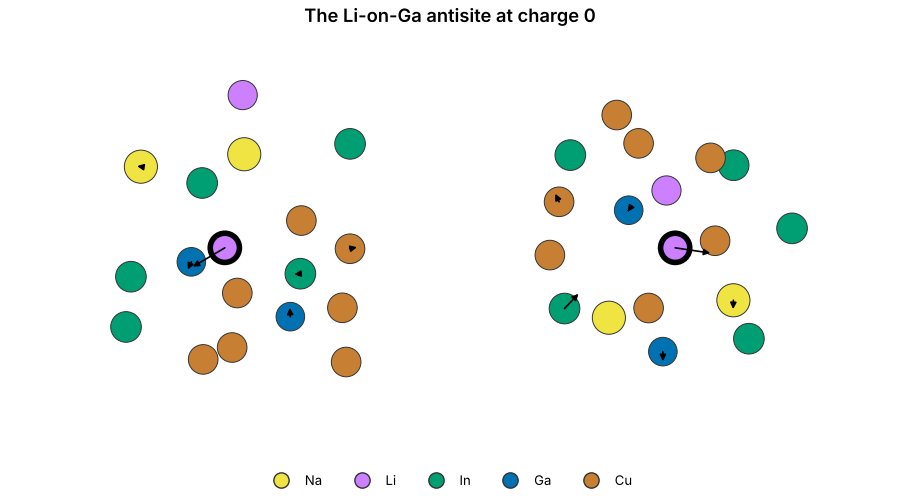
The relaxed atoms within 4.4 Å of the Li-on-Ga antisite at charge 0, in two views. The defect's own atom has a thick black ring. An arrow starts at an atom's new place and shows the move that brought it there, 2 times enlarged, where that is over 0.1 Å.

#### The Li-on-Cu antisite, on site Cu7

##### Charge 0

VASP printed this energy after each step of the relaxation, in eV, and then these last iterations.

```
   1 F= -.11850852E+04 E0= -.11850457E+04  d E =-.788400E-01
   1 F= -.11851326E+04 E0= -.11850946E+04  d E =-.118513E+04
   2 F= -.11851511E+04 E0= -.11851137E+04  d E =-.118515E+04
   3 F= -.11851374E+04 E0= -.11851013E+04  d E =-.118514E+04
   4 F= -.11851572E+04 E0= -.11851206E+04  d E =-.118516E+04
   5 F= -.11851590E+04 E0= -.11851216E+04  d E =-.118516E+04
   6 F= -.11851632E+04 E0= -.11851260E+04  d E =-.118516E+04
   7 F= -.11851468E+04 E0= -.11851103E+04  d E =-.118515E+04
   8 F= -.11851663E+04 E0= -.11851294E+04  d E =-.118517E+04
   9 F= -.11851681E+04 E0= -.11851310E+04  d E =-.118517E+04
  10 F= -.11851688E+04 E0= -.11851316E+04  d E =-.118517E+04
  11 F= -.11851695E+04 E0= -.11851322E+04  d E =-.118517E+04
  12 F= -.11851633E+04 E0= -.11851257E+04  d E =-.118516E+04
  13 F= -.11851692E+04 E0= -.11851318E+04  d E =-.118517E+04
  14 F= -.11851685E+04 E0= -.11851313E+04  d E =-.118517E+04
  15 F= -.11851705E+04 E0= -.11851333E+04  d E =-.118517E+04
   1 F= -.11851694E+04 E0= -.11851320E+04  d E =-.747175E-01

       N       E                     dE             d eps       ncg     rms          rms(c)
...
DAV:   4    -0.118517070048E+04   -0.17436E-01   -0.28227E-01 12880   0.463E+00    0.801E-01
DAV:   5    -0.118516998810E+04    0.71238E-03   -0.10891E-01 11472   0.306E+00    0.348E-01
DAV:   6    -0.118516956665E+04    0.42145E-03   -0.27459E-02 11648   0.101E+00    0.216E-01
DAV:   7    -0.118516919220E+04    0.37445E-03   -0.10275E-02 10688   0.707E-01    0.136E-01
DAV:   8    -0.118516927182E+04   -0.79619E-04   -0.57028E-03 11728   0.506E-01    0.761E-02
DAV:   9    -0.118516936201E+04   -0.90188E-04   -0.13842E-03  6856   0.194E-01
   1 F= -.11851694E+04 E0= -.11851320E+04  d E =-.747175E-01

  free  energy   TOTEN  =     -1185.16936201 eV
  energy  without entropy=    -1185.09464449  energy(sigma->0) =    -1185.13200325
```

It started from PET-MAD's structure, slightly shaken. In 17 steps F fell by 0.08 eV, E0 ended at −1185.1320 eV, and the largest force ended at 0.065 eV/Å. The relaxation and the second sampling of k took 336 min of wall time on 16 CPU cores.

Its atoms are Li 1 to 19, C 20 to 43, Na 44 to 61, Cu 62 to 84, Ga 85 to 102 and In 103 to 120. These are the relaxed atoms nearest to the defect, and any others that moved far.

| Atom | From the defect (Å) | Offset x, y, z (Å) | Moved (Å) |
|---|---|---|---|
| Li19 (the defect's) | 0.00 | 0.00 0.00 0.00 | 0.16 |
| Cu81 | 2.48 | −0.43 −0.27 −2.43 | 0.09 |
| Ga92 | 2.58 | −0.76 2.10 1.30 | 0.15 |
| Cu84 | 2.63 | 0.04 −2.58 −0.51 | 0.06 |
| Cu71 | 2.65 | −0.81 2.09 −1.40 | 0.02 |
| Cu64 | 2.68 | 1.78 −1.16 −1.64 | 0.04 |
| In111 | 2.76 | 1.97 −1.60 1.09 | 0.14 |
| Ga89 | 2.82 | 1.37 1.27 −2.12 | 0.05 |
| Li12 | 2.92 | −1.68 −0.16 2.38 | 0.38 |
| Ga102 | 3.00 | −2.13 −1.65 −1.31 | 0.06 |
| In116 | 3.01 | −2.87 0.89 −0.09 | 0.03 |
| Li2 | 3.03 | 1.53 0.95 2.43 | 0.03 |
| In107 | 3.49 | 3.39 0.82 −0.07 | 0.05 |
| In113 | 3.51 | 1.47 3.19 −0.04 | 0.06 |

E_defect − E_perfect = −1185.1320 − (−1192.7242) = 7.592 eV.

With the second sampling of k the same atoms gave this.

```
   1 F= -.11851314E+04 E0= -.11850896E+04  d E =-.836164E-01
```

There the difference is −1185.0896 − (−1192.6646) = 7.575 eV, which is the one used, as that mesh is denser. The error bar is √(0.017² + 0.003²), which is rounded to 0.02 eV.

Against the pure elements, E_f = 7.575 − (−2.321) + (−10.534) = −0.64 ± 0.02 eV. It becomes −0.64 − (−0.16) + (0.15) = −0.32 eV when In-rich and −0.64 − (−0.16) + (0.15) = −0.32 eV when In-poor.

#### The In vacancy, on site In8

##### Charge 0

VASP printed this energy after each step of the relaxation, in eV, and then these last iterations.

```
   1 F= -.11697612E+04 E0= -.11697126E+04  d E =-.972665E-01
   1 F= -.11698171E+04 E0= -.11697696E+04  d E =-.116982E+04
   2 F= -.11698523E+04 E0= -.11698058E+04  d E =-.116985E+04
   3 F= -.11698639E+04 E0= -.11698174E+04  d E =-.116986E+04
   4 F= -.11698561E+04 E0= -.11698093E+04  d E =-.116986E+04
   5 F= -.11698713E+04 E0= -.11698239E+04  d E =-.116987E+04
   6 F= -.11698735E+04 E0= -.11698255E+04  d E =-.116987E+04
   7 F= -.11698791E+04 E0= -.11698310E+04  d E =-.116988E+04
   8 F= -.11698796E+04 E0= -.11698315E+04  d E =-.116988E+04
   9 F= -.11698823E+04 E0= -.11698341E+04  d E =-.116988E+04
  10 F= -.11698827E+04 E0= -.11698346E+04  d E =-.116988E+04
  11 F= -.11698836E+04 E0= -.11698353E+04  d E =-.116988E+04
  12 F= -.11698811E+04 E0= -.11698326E+04  d E =-.116988E+04
  13 F= -.11698842E+04 E0= -.11698359E+04  d E =-.116988E+04
  14 F= -.11698815E+04 E0= -.11698336E+04  d E =-.116988E+04
   1 F= -.11698842E+04 E0= -.11698361E+04  d E =-.962772E-01

       N       E                     dE             d eps       ncg     rms          rms(c)
...
DAV:   2    -0.116987582537E+04    0.85255E-02   -0.25321E-01 13552   0.348E+00    0.149E+00
DAV:   3    -0.116988258928E+04   -0.67639E-02   -0.79770E-02 10928   0.321E+00    0.861E-01
DAV:   4    -0.116988440574E+04   -0.18165E-02   -0.59148E-02 12304   0.277E+00    0.382E-01
DAV:   5    -0.116988438199E+04    0.23752E-04   -0.19495E-02 11664   0.124E+00    0.174E-01
DAV:   6    -0.116988437250E+04    0.94851E-05   -0.51135E-03  9944   0.594E-01    0.122E-01
DAV:   7    -0.116988424994E+04    0.12256E-03   -0.21064E-03  8752   0.386E-01
   1 F= -.11698842E+04 E0= -.11698361E+04  d E =-.962772E-01

  free  energy   TOTEN  =     -1169.88424994 eV
  energy  without entropy=    -1169.78797272  energy(sigma->0) =    -1169.83611133
```

It started from PET-MAD's structure, slightly shaken. In 16 steps F fell by 0.12 eV, E0 ended at −1169.8361 eV, and the largest force ended at 0.044 eV/Å. The relaxation and the second sampling of k took 383 min of wall time on 16 CPU cores.

Its atoms are Li 1 to 18, C 19 to 42, Na 43 to 60, Cu 61 to 84, Ga 85 to 102 and In 103 to 119. These are the relaxed atoms nearest to the defect, and any others that moved far.

| Atom | From the defect (Å) | Offset x, y, z (Å) | Moved (Å) |
|---|---|---|---|
| Ga96 | 2.68 | 0.99 −1.16 2.20 | 0.16 |
| In118 | 2.69 | 1.52 1.58 1.57 | 0.26 |
| In112 | 2.81 | −1.93 −1.33 1.55 | 0.23 |
| Na53 | 3.11 | −0.21 0.12 −3.10 | 0.09 |
| In108 | 3.18 | −1.54 1.64 2.25 | 0.03 |
| Na51 | 3.28 | 3.11 0.17 −1.02 | 0.12 |
| Na52 | 3.28 | −0.82 −3.05 −0.88 | 0.11 |
| Na48 | 3.49 | 0.20 3.33 −1.02 | 0.17 |
| Na60 | 3.50 | −3.31 0.33 −1.09 | 0.15 |
| In106 | 3.66 | 2.21 −2.91 0.31 | 0.12 |
| Cu81 | 4.07 | −1.01 −0.58 3.90 | 0.08 |
| C28 | 4.34 | 2.33 −0.31 −3.64 | 0.13 |
| Ga91 | 4.36 | −2.88 3.28 0.17 | 0.01 |
| Cu73 | 4.40 | −0.52 −2.90 3.26 | 0.14 |

E_defect − E_perfect = −1169.8361 − (−1192.7242) = 22.888 eV.

With the second sampling of k the same atoms gave this.

```
   1 F= -.11698905E+04 E0= -.11698529E+04  d E =-.752706E-01
```

There the difference is −1169.8529 − (−1192.6646) = 22.812 eV, which is the one used, as that mesh is denser. The error bar is √(0.076² + 0.001²), which is rounded to 0.08 eV.

Against the pure elements, E_f = 22.812 + (−22.216) = 0.60 ± 0.08 eV. It becomes 0.60 + (−0.26) = 0.33 eV when In-rich and 0.60 + (−0.34) = 0.26 eV when In-poor.

#### The In interstitial, from void 6

##### Charge 0

VASP printed this energy after each step of the relaxation, in eV, and then these last iterations.

```
   1 F= -.12132681E+04 E0= -.12132248E+04  d E =-.865431E-01
   1 F= -.12134018E+04 E0= -.12133599E+04  d E =-.121340E+04
   2 F= -.12134966E+04 E0= -.12134557E+04  d E =-.121350E+04
   3 F= -.12135211E+04 E0= -.12134803E+04  d E =-.121352E+04
   4 F= -.12135352E+04 E0= -.12134938E+04  d E =-.121354E+04
   5 F= -.12135417E+04 E0= -.12134996E+04  d E =-.121354E+04
   6 F= -.12135490E+04 E0= -.12135068E+04  d E =-.121355E+04
   7 F= -.12135540E+04 E0= -.12135120E+04  d E =-.121355E+04
   8 F= -.12135569E+04 E0= -.12135150E+04  d E =-.121356E+04
   9 F= -.12135610E+04 E0= -.12135192E+04  d E =-.121356E+04
  10 F= -.12135629E+04 E0= -.12135210E+04  d E =-.121356E+04
  11 F= -.12135466E+04 E0= -.12135040E+04  d E =-.121355E+04
  12 F= -.12135641E+04 E0= -.12135219E+04  d E =-.121356E+04
  13 F= -.12135644E+04 E0= -.12135226E+04  d E =-.121356E+04
  14 F= -.12135678E+04 E0= -.12135259E+04  d E =-.121357E+04
  15 F= -.12135676E+04 E0= -.12135255E+04  d E =-.121357E+04
  16 F= -.12135698E+04 E0= -.12135277E+04  d E =-.121357E+04
  17 F= -.12135698E+04 E0= -.12135280E+04  d E =-.121357E+04
   1 F= -.12135700E+04 E0= -.12135280E+04  d E =-.838801E-01

       N       E                     dE             d eps       ncg     rms          rms(c)
...
DAV:   2    -0.121357721311E+04    0.13526E-01   -0.17668E-01 16232   0.478E+00    0.109E+00
DAV:   3    -0.121356810139E+04    0.91117E-02   -0.45724E-02 13680   0.327E+00    0.767E-01
DAV:   4    -0.121357004472E+04   -0.19433E-02   -0.34739E-02 11480   0.163E+00    0.312E-01
DAV:   5    -0.121357001429E+04    0.30430E-04   -0.12866E-02 10984   0.994E-01    0.111E-01
DAV:   6    -0.121356995012E+04    0.64169E-04   -0.25972E-03  9688   0.318E-01    0.703E-02
DAV:   7    -0.121356997044E+04   -0.20323E-04   -0.11688E-03  7216   0.221E-01
   1 F= -.12135700E+04 E0= -.12135280E+04  d E =-.838801E-01

  free  energy   TOTEN  =     -1213.56997044 eV
  energy  without entropy=    -1213.48609033  energy(sigma->0) =    -1213.52803039
```

It started from PET-MAD's structure, slightly shaken. In 19 steps F fell by 0.30 eV, E0 ended at −1213.5280 eV, and the largest force ended at 0.061 eV/Å. The relaxation took 450 min of wall time on 16 CPU cores.

Its atoms are Li 1 to 18, C 19 to 42, Na 43 to 60, Cu 61 to 84, Ga 85 to 102 and In 103 to 121. These are the relaxed atoms nearest to the defect, and any others that moved far.

| Atom | From the defect (Å) | Offset x, y, z (Å) | Moved (Å) |
|---|---|---|---|
| In121 (the defect's) | 0.00 | 0.00 0.00 0.00 |  |
| C35 | 2.37 | 1.17 1.15 −1.71 | 0.42 |
| C27 | 2.38 | −1.39 −1.05 −1.61 | 0.44 |
| Ga100 | 2.83 | −1.53 1.61 1.75 | 0.20 |
| Na58 | 2.92 | −1.76 1.87 −1.40 | 0.57 |
| Na51 | 2.94 | −2.13 −1.87 0.79 | 0.64 |
| Na57 | 2.94 | 2.29 1.66 0.80 | 0.66 |
| In110 | 2.99 | 1.55 −1.92 1.69 | 0.16 |
| Na44 | 3.05 | 1.63 −2.17 −1.40 | 0.63 |
| Li13 | 3.28 | −0.14 −0.11 −3.28 | 0.06 |
| C36 | 3.49 | 2.17 1.86 −2.01 | 0.10 |
| C28 | 3.57 | −2.24 −1.86 −2.07 | 0.26 |
| In117 | 3.97 | 0.01 −0.12 3.97 | 0.05 |
| Ga94 | 4.28 | 0.24 2.64 3.35 | 0.12 |

E_defect − E_perfect = −1213.5280 − (−1192.7242) = −20.804 eV.

The error bar lacks the part for the sampling of k, which wasn't measured. The error bar is √(0.000² + 0.002²), which is rounded to 0.01 eV.

Against the pure elements, E_f = −20.804 − (−22.216) = 1.41 ± 0.01 eV. It becomes 1.41 − (−0.26) = 1.67 eV when In-rich and 1.41 − (−0.34) = 1.75 eV when In-poor.

#### The In-on-Na antisite, on site Na1

##### Charge 0

VASP printed this energy after each step of the relaxation, in eV, and then these last iterations.

```
   1 F= -.12104525E+04 E0= -.12104105E+04  d E =-.839607E-01
   1 F= -.12105420E+04 E0= -.12105012E+04  d E =-.121054E+04
   2 F= -.12106025E+04 E0= -.12105628E+04  d E =-.121060E+04
   3 F= -.12106253E+04 E0= -.12105866E+04  d E =-.121063E+04
   4 F= -.12106398E+04 E0= -.12106013E+04  d E =-.121064E+04
   5 F= -.12106376E+04 E0= -.12105992E+04  d E =-.121064E+04
   6 F= -.12106496E+04 E0= -.12106110E+04  d E =-.121065E+04
   7 F= -.12106495E+04 E0= -.12106109E+04  d E =-.121065E+04
   8 F= -.12106537E+04 E0= -.12106152E+04  d E =-.121065E+04
   9 F= -.12106508E+04 E0= -.12106123E+04  d E =-.121065E+04
  10 F= -.12106535E+04 E0= -.12106151E+04  d E =-.121065E+04
  11 F= -.12105348E+04 E0= -.12104981E+04  d E =-.121053E+04
  12 F= -.12106528E+04 E0= -.12106150E+04  d E =-.121065E+04
  13 F= -.12106570E+04 E0= -.12106191E+04  d E =-.121066E+04
  14 F= -.12106347E+04 E0= -.12105960E+04  d E =-.121063E+04
  15 F= -.12106564E+04 E0= -.12106181E+04  d E =-.121066E+04
   1 F= -.12106592E+04 E0= -.12106209E+04  d E =-.764944E-01

       N       E                     dE             d eps       ncg     rms          rms(c)
...
DAV:   3    -0.121064862988E+04    0.82457E-01   -0.17743E-01 13240   0.754E+00    0.142E+00
DAV:   4    -0.121065955482E+04   -0.10925E-01   -0.12200E-01 10080   0.305E+00    0.746E-01
DAV:   5    -0.121065874070E+04    0.81412E-03   -0.43281E-02 11560   0.193E+00    0.204E-01
DAV:   6    -0.121065915392E+04   -0.41322E-03   -0.12242E-02 11008   0.770E-01    0.144E-01
DAV:   7    -0.121065913554E+04    0.18377E-04   -0.41896E-03  9808   0.405E-01    0.907E-02
DAV:   8    -0.121065915148E+04   -0.15941E-04   -0.15485E-03  8416   0.265E-01
   1 F= -.12106592E+04 E0= -.12106209E+04  d E =-.764944E-01

  free  energy   TOTEN  =     -1210.65915148 eV
  energy  without entropy=    -1210.58265713  energy(sigma->0) =    -1210.62090430
```

It started from PET-MAD's structure, slightly shaken. In 17 steps F fell by 0.21 eV, E0 ended at −1210.6209 eV, and the largest force ended at 0.090 eV/Å. The relaxation and the second sampling of k took 427 min of wall time on 16 CPU cores.

Its atoms are Li 1 to 18, C 19 to 42, Na 43 to 59, Cu 60 to 83, Ga 84 to 101 and In 102 to 120. These are the relaxed atoms nearest to the defect, and any others that moved far.

| Atom | From the defect (Å) | Offset x, y, z (Å) | Moved (Å) |
|---|---|---|---|
| In111 (the defect's) | 0.00 | 0.00 0.00 0.00 | 0.39 |
| C31 | 2.42 | −0.07 0.27 −2.41 | 0.20 |
| Ga99 | 2.86 | 0.20 −2.69 0.95 | 0.12 |
| In112 | 3.15 | −0.93 1.51 2.61 | 0.17 |
| In119 | 3.19 | 1.19 2.86 0.77 | 0.18 |
| In115 | 3.26 | −3.07 0.32 1.02 | 0.18 |
| C32 | 3.26 | 0.98 0.30 −3.10 | 0.25 |
| In105 | 3.36 | 3.19 0.23 1.02 | 0.20 |
| Na47 | 3.42 | −2.72 0.21 −2.07 | 0.06 |
| Ga98 | 3.56 | −0.86 −1.51 3.10 | 0.14 |
| Ga93 | 3.62 | 1.92 −1.65 2.58 | 0.12 |
| Na57 | 3.62 | 0.17 −2.87 −2.20 | 0.05 |
| Na59 | 3.86 | −1.96 3.31 −0.31 | 0.01 |
| Na52 | 4.10 | 1.09 3.20 −2.32 | 0.01 |

E_defect − E_perfect = −1210.6209 − (−1192.7242) = −17.897 eV.

With the second sampling of k the same atoms gave this.

```
   1 F= -.12105936E+04 E0= -.12105410E+04  d E =-.105125E+00
```

There the difference is −1210.5410 − (−1192.6646) = −17.876 eV, which is the one used, as that mesh is denser. The error bar is √(0.020² + 0.002²), which is rounded to 0.02 eV.

Against the pure elements, E_f = −17.876 + (−3.278) − (−22.216) = 1.06 ± 0.02 eV. It becomes 1.06 + (0.08) − (−0.26) = 1.40 eV when In-rich and 1.06 + (0.15) − (−0.34) = 1.55 eV when In-poor.

#### The In-on-Li antisite, on site Li2

##### Charge 0

VASP printed this energy after each step of the relaxation, in eV, and then these last iterations.

```
   1 F= -.12112957E+04 E0= -.12112522E+04  d E =-.870573E-01
   1 F= -.12113634E+04 E0= -.12113211E+04  d E =-.121136E+04
   2 F= -.12114057E+04 E0= -.12113645E+04  d E =-.121141E+04
   3 F= -.12114188E+04 E0= -.12113784E+04  d E =-.121142E+04
   4 F= -.12114280E+04 E0= -.12113876E+04  d E =-.121143E+04
   5 F= -.12114349E+04 E0= -.12113939E+04  d E =-.121143E+04
   6 F= -.12114401E+04 E0= -.12113990E+04  d E =-.121144E+04
   7 F= -.12114378E+04 E0= -.12113969E+04  d E =-.121144E+04
   8 F= -.12114445E+04 E0= -.12114037E+04  d E =-.121144E+04
   9 F= -.12113849E+04 E0= -.12113444E+04  d E =-.121138E+04
  10 F= -.12114444E+04 E0= -.12114037E+04  d E =-.121144E+04
  11 F= -.12114481E+04 E0= -.12114074E+04  d E =-.121145E+04
  12 F= -.12114478E+04 E0= -.12114071E+04  d E =-.121145E+04
  13 F= -.12114493E+04 E0= -.12114086E+04  d E =-.121145E+04
  14 F= -.12114446E+04 E0= -.12114039E+04  d E =-.121144E+04
  15 F= -.12114502E+04 E0= -.12114095E+04  d E =-.121145E+04
   1 F= -.12114508E+04 E0= -.12114101E+04  d E =-.812687E-01

       N       E                     dE             d eps       ncg     rms          rms(c)
...
DAV:   4    -0.121144859698E+04   -0.18948E-01   -0.19898E-01 10936   0.303E+00    0.847E-01
DAV:   5    -0.121145059155E+04   -0.19946E-02   -0.56700E-02 12432   0.184E+00    0.310E-01
DAV:   6    -0.121145066330E+04   -0.71756E-04   -0.11837E-02 10704   0.894E-01    0.197E-01
DAV:   7    -0.121145062148E+04    0.41827E-04   -0.66279E-03 10624   0.604E-01    0.119E-01
DAV:   8    -0.121145072073E+04   -0.99250E-04   -0.27323E-03  9632   0.310E-01    0.559E-02
DAV:   9    -0.121145077287E+04   -0.52145E-04   -0.71982E-04  5552   0.144E-01
   1 F= -.12114508E+04 E0= -.12114101E+04  d E =-.812687E-01

  free  energy   TOTEN  =     -1211.45077287 eV
  energy  without entropy=    -1211.36950418  energy(sigma->0) =    -1211.41013853
```

It started from PET-MAD's structure, slightly shaken. In 17 steps F fell by 0.16 eV, E0 ended at −1211.4101 eV, and the largest force ended at 0.085 eV/Å. The relaxation and the second sampling of k took 386 min of wall time on 16 CPU cores.

Its atoms are Li 1 to 17, C 18 to 41, Na 42 to 59, Cu 60 to 83, Ga 84 to 101 and In 102 to 120. These are the relaxed atoms nearest to the defect, and any others that moved far.

| Atom | From the defect (Å) | Offset x, y, z (Å) | Moved (Å) |
|---|---|---|---|
| In111 (the defect's) | 0.00 | 0.00 0.00 0.00 | 0.33 |
| C20 | 2.26 | 0.43 1.00 1.98 | 0.15 |
| Ga100 | 2.71 | −2.29 1.14 −0.88 | 0.19 |
| In120 | 2.83 | 0.40 −2.61 −1.01 | 0.21 |
| Cu66 | 3.02 | −1.71 −1.03 −2.26 | 0.16 |
| In116 | 3.02 | 2.05 −0.10 −2.21 | 0.12 |
| In103 | 3.21 | 0.02 2.38 −2.16 | 0.08 |
| Li3 | 3.26 | −3.00 −1.27 0.13 | 0.11 |
| Na44 | 3.37 | −0.91 3.09 0.99 | 0.08 |
| C21 | 3.49 | 0.47 1.78 2.97 | 0.14 |
| Na45 | 3.53 | 2.27 2.49 1.04 | 0.10 |
| Li11 | 3.76 | 3.50 −1.37 0.08 | 0.11 |
| Na58 | 3.78 | −1.55 −0.03 3.45 | 0.03 |
| Li17 | 3.80 | 1.61 −3.06 1.57 | 0.02 |

E_defect − E_perfect = −1211.4101 − (−1192.7242) = −18.686 eV.

With the second sampling of k the same atoms gave this.

```
   1 F= -.12114269E+04 E0= -.12113816E+04  d E =-.906583E-01
```

There the difference is −1211.3816 − (−1192.6646) = −18.717 eV, which is the one used, as that mesh is denser. The error bar is √(0.031² + 0.002²), which is rounded to 0.03 eV.

Against the pure elements, E_f = −18.717 + (−2.321) − (−22.216) = 1.18 ± 0.03 eV. It becomes 1.18 + (−0.16) − (−0.26) = 1.27 eV when In-rich and 1.18 + (−0.16) − (−0.34) = 1.35 eV when In-poor.

#### The In-on-Ga antisite, on site Ga7

##### Charge 0

VASP printed this energy after each step of the relaxation, in eV, and then these last iterations.

```
   1 F= -.12039031E+04 E0= -.12038645E+04  d E =-.771113E-01
   1 F= -.12039421E+04 E0= -.12039048E+04  d E =-.120394E+04
   2 F= -.12039551E+04 E0= -.12039186E+04  d E =-.120396E+04
   3 F= -.12039526E+04 E0= -.12039173E+04  d E =-.120395E+04
   4 F= -.12039609E+04 E0= -.12039252E+04  d E =-.120396E+04
   5 F= -.12039528E+04 E0= -.12039163E+04  d E =-.120395E+04
   6 F= -.12039633E+04 E0= -.12039273E+04  d E =-.120396E+04
   7 F= -.12039625E+04 E0= -.12039269E+04  d E =-.120396E+04
   8 F= -.12039649E+04 E0= -.12039292E+04  d E =-.120396E+04
   9 F= -.12039651E+04 E0= -.12039293E+04  d E =-.120397E+04
  10 F= -.12039655E+04 E0= -.12039298E+04  d E =-.120397E+04
  11 F= -.12039667E+04 E0= -.12039311E+04  d E =-.120397E+04
  12 F= -.12039657E+04 E0= -.12039301E+04  d E =-.120397E+04
   1 F= -.12039684E+04 E0= -.12039327E+04  d E =-.714048E-01

       N       E                     dE             d eps       ncg     rms          rms(c)
...
DAV:   3    -0.120396275002E+04    0.26053E-01   -0.11200E-01 12424   0.496E+00    0.892E-01
DAV:   4    -0.120396743820E+04   -0.46882E-02   -0.75704E-02 11604   0.202E+00    0.548E-01
DAV:   5    -0.120396816293E+04   -0.72473E-03   -0.23938E-02 11040   0.144E+00    0.208E-01
DAV:   6    -0.120396830802E+04   -0.14509E-03   -0.66695E-03 11232   0.710E-01    0.111E-01
DAV:   7    -0.120396834990E+04   -0.41885E-04   -0.24942E-03  8744   0.389E-01    0.611E-02
DAV:   8    -0.120396837383E+04   -0.23925E-04   -0.82638E-04  6416   0.199E-01
   1 F= -.12039684E+04 E0= -.12039327E+04  d E =-.714048E-01

  free  energy   TOTEN  =     -1203.96837383 eV
  energy  without entropy=    -1203.89696901  energy(sigma->0) =    -1203.93267142
```

It started from PET-MAD's structure, slightly shaken. In 14 steps F fell by 0.07 eV, E0 ended at −1203.9327 eV, and the largest force ended at 0.057 eV/Å. The relaxation and the second sampling of k took 269 min of wall time on 16 CPU cores.

Its atoms are Li 1 to 18, C 19 to 42, Na 43 to 60, Cu 61 to 84, Ga 85 to 101 and In 102 to 120. These are the relaxed atoms nearest to the defect, and any others that moved far.

| Atom | From the defect (Å) | Offset x, y, z (Å) | Moved (Å) |
|---|---|---|---|
| In111 (the defect's) | 0.00 | 0.00 0.00 0.00 | 0.13 |
| Ga94 | 2.76 | 1.72 1.27 1.75 | 0.07 |
| Ga99 | 2.86 | −1.15 1.36 2.23 | 0.05 |
| In118 | 2.91 | −1.76 −1.55 1.73 | 0.07 |
| In117 | 3.12 | 1.37 −1.62 2.29 | 0.05 |
| Na52 | 3.14 | 0.17 2.94 −1.07 | 0.13 |
| Na58 | 3.17 | −0.03 −0.09 −3.17 | 0.08 |
| Na51 | 3.30 | −0.31 −3.05 −1.21 | 0.10 |
| Na57 | 3.37 | 3.17 −0.08 −1.14 | 0.06 |
| Na48 | 3.43 | −3.24 −0.11 −1.14 | 0.06 |
| In115 | 4.31 | −3.07 3.02 0.24 | 0.06 |
| In109 | 4.34 | 2.88 −3.24 −0.02 | 0.03 |
| Cu77 | 4.37 | −0.73 −0.85 4.23 | 0.02 |
| In105 | 4.43 | 3.19 3.06 0.23 | 0.02 |

E_defect − E_perfect = −1203.9327 − (−1192.7242) = −11.209 eV.

With the second sampling of k the same atoms gave this.

```
   1 F= -.12039168E+04 E0= -.12038721E+04  d E =-.894122E-01
```

There the difference is −1203.8721 − (−1192.6646) = −11.208 eV, which is the one used, as that mesh is denser. The error bar is √(0.001² + 0.001²), which is rounded to 0.01 eV.

Against the pure elements, E_f = −11.208 − (−22.216) + (−11.032) = −0.02 ± 0.01 eV. It becomes −0.02 − (−0.26) + (−0.28) = −0.05 eV when In-rich and −0.02 − (−0.34) + (−0.29) = 0.03 eV when In-poor.

#### The In-on-Cu antisite, on site Cu7

##### Charge 0

VASP printed this energy after each step of the relaxation, in eV, and then these last iterations.

```
   1 F= -.12041506E+04 E0= -.12041106E+04  d E =-.800758E-01
   1 F= -.12042095E+04 E0= -.12041701E+04  d E =-.120421E+04
   2 F= -.12042384E+04 E0= -.12041995E+04  d E =-.120424E+04
   3 F= -.12042443E+04 E0= -.12042058E+04  d E =-.120424E+04
   4 F= -.12042509E+04 E0= -.12042122E+04  d E =-.120425E+04
   5 F= -.12042213E+04 E0= -.12041816E+04  d E =-.120422E+04
   6 F= -.12042571E+04 E0= -.12042182E+04  d E =-.120426E+04
   7 F= -.12042596E+04 E0= -.12042209E+04  d E =-.120426E+04
   8 F= -.12042080E+04 E0= -.12041709E+04  d E =-.120421E+04
   9 F= -.12042582E+04 E0= -.12042203E+04  d E =-.120426E+04
  10 F= -.12042620E+04 E0= -.12042240E+04  d E =-.120426E+04
  11 F= -.12042621E+04 E0= -.12042241E+04  d E =-.120426E+04
  12 F= -.12042632E+04 E0= -.12042254E+04  d E =-.120426E+04
  13 F= -.12042371E+04 E0= -.12042000E+04  d E =-.120424E+04
  14 F= -.12042620E+04 E0= -.12042245E+04  d E =-.120426E+04
   1 F= -.12042643E+04 E0= -.12042268E+04  d E =-.750770E-01

       N       E                     dE             d eps       ncg     rms          rms(c)
...
DAV:   2    -0.120426120672E+04    0.15333E-01   -0.20557E-01 15232   0.396E+00    0.160E+00
DAV:   3    -0.120426468758E+04   -0.34809E-02   -0.62605E-02 12384   0.346E+00    0.999E-01
DAV:   4    -0.120426464415E+04    0.43430E-04   -0.47219E-02 12496   0.282E+00    0.333E-01
DAV:   5    -0.120426428822E+04    0.35594E-03   -0.19333E-02 10432   0.132E+00    0.141E-01
DAV:   6    -0.120426438330E+04   -0.95085E-04   -0.56348E-03 11248   0.442E-01    0.105E-01
DAV:   7    -0.120426429536E+04    0.87940E-04   -0.15103E-03  8376   0.301E-01
   1 F= -.12042643E+04 E0= -.12042268E+04  d E =-.750770E-01

  free  energy   TOTEN  =     -1204.26429536 eV
  energy  without entropy=    -1204.18921836  energy(sigma->0) =    -1204.22675686
```

It started from PET-MAD's structure, slightly shaken. In 16 steps F fell by 0.11 eV, E0 ended at −1204.2268 eV, and the largest force ended at 0.046 eV/Å. The relaxation took 450 min of wall time on 16 CPU cores.

Its atoms are Li 1 to 18, C 19 to 42, Na 43 to 60, Cu 61 to 83, Ga 84 to 101 and In 102 to 120. These are the relaxed atoms nearest to the defect, and any others that moved far.

| Atom | From the defect (Å) | Offset x, y, z (Å) | Moved (Å) |
|---|---|---|---|
| In111 (the defect's) | 0.00 | 0.00 0.00 0.00 | 0.38 |
| Cu83 | 2.59 | 0.26 −2.47 −0.74 | 0.14 |
| Ga91 | 2.68 | −0.55 2.31 1.24 | 0.25 |
| Cu80 | 2.69 | −0.21 −0.04 −2.68 | 0.05 |
| Cu70 | 2.84 | −0.63 2.29 −1.56 | 0.05 |
| Cu63 | 2.87 | 1.98 −0.95 −1.85 | 0.04 |
| In110 | 2.89 | 2.32 −1.44 0.93 | 0.28 |
| Ga101 | 2.97 | −1.95 −1.49 −1.68 | 0.12 |
| Li12 | 3.05 | −1.78 0.29 2.46 | 0.88 |
| In116 | 3.05 | −2.82 1.14 −0.23 | 0.18 |
| Li2 | 3.08 | 1.80 1.12 2.23 | 0.07 |
| Ga88 | 3.19 | 1.58 1.50 −2.33 | 0.05 |
| Li16 | 3.66 | 0.26 −2.14 2.95 | 0.12 |
| In114 | 3.69 | −1.77 −3.09 0.96 | 0.03 |

E_defect − E_perfect = −1204.2268 − (−1192.7242) = −11.503 eV.

The error bar lacks the part for the sampling of k, which wasn't measured. The error bar is √(0.000² + 0.001²), which is rounded to 0.01 eV.

Against the pure elements, E_f = −11.503 − (−22.216) + (−10.534) = 0.18 ± 0.01 eV. It becomes 0.18 − (−0.26) + (0.15) = 0.59 eV when In-rich and 0.18 − (−0.34) + (0.15) = 0.67 eV when In-poor.

#### The Ga vacancy, on site Ga7

##### Charge 0

VASP printed this energy after each step of the relaxation, in eV, and then these last iterations.

```
   1 F= -.11811169E+04 E0= -.11810696E+04  d E =-.946193E-01
   1 F= -.11811666E+04 E0= -.11811203E+04  d E =-.118117E+04
   2 F= -.11811964E+04 E0= -.11811507E+04  d E =-.118120E+04
   3 F= -.11812054E+04 E0= -.11811597E+04  d E =-.118121E+04
   4 F= -.11812099E+04 E0= -.11811642E+04  d E =-.118121E+04
   5 F= -.11812128E+04 E0= -.11811669E+04  d E =-.118121E+04
   6 F= -.11812150E+04 E0= -.11811691E+04  d E =-.118122E+04
   7 F= -.11812192E+04 E0= -.11811730E+04  d E =-.118122E+04
   8 F= -.11812206E+04 E0= -.11811745E+04  d E =-.118122E+04
   9 F= -.11812224E+04 E0= -.11811763E+04  d E =-.118122E+04
  10 F= -.11812187E+04 E0= -.11811729E+04  d E =-.118122E+04
  11 F= -.11812234E+04 E0= -.11811774E+04  d E =-.118122E+04
  12 F= -.11812229E+04 E0= -.11811768E+04  d E =-.118122E+04
  13 F= -.11812244E+04 E0= -.11811783E+04  d E =-.118122E+04
  14 F= -.11812242E+04 E0= -.11811782E+04  d E =-.118122E+04
   1 F= -.11812245E+04 E0= -.11811785E+04  d E =-.920644E-01

       N       E                     dE             d eps       ncg     rms          rms(c)
DAV:   1    -0.118122864471E+04   -0.11812E+04   -0.13266E+00 12448   0.214E+00    0.106E+00
DAV:   2    -0.118122558883E+04    0.30559E-02   -0.51010E-02 15632   0.249E+00    0.743E-01
DAV:   3    -0.118122408249E+04    0.15063E-02   -0.12870E-02 12432   0.188E+00    0.525E-01
DAV:   4    -0.118122469870E+04   -0.61621E-03   -0.11022E-02 10976   0.123E+00    0.193E-01
DAV:   5    -0.118122452834E+04    0.17036E-03   -0.51283E-03  9544   0.691E-01    0.544E-02
DAV:   6    -0.118122454814E+04   -0.19799E-04   -0.11444E-03  7208   0.204E-01
   1 F= -.11812245E+04 E0= -.11811785E+04  d E =-.920644E-01

  free  energy   TOTEN  =     -1181.22454814 eV
  energy  without entropy=    -1181.13248373  energy(sigma->0) =    -1181.17851594
```

It started from PET-MAD's structure, slightly shaken. In 16 steps F fell by 0.11 eV, E0 ended at −1181.1785 eV, and the largest force ended at 0.044 eV/Å. The relaxation and the second sampling of k took 366 min of wall time on 16 CPU cores.

Its atoms are Li 1 to 18, C 19 to 42, Na 43 to 60, Cu 61 to 84, Ga 85 to 101 and In 102 to 119. These are the relaxed atoms nearest to the defect, and any others that moved far.

| Atom | From the defect (Å) | Offset x, y, z (Å) | Moved (Å) |
|---|---|---|---|
| Ga94 | 2.34 | 1.47 1.16 1.41 | 0.26 |
| In117 | 2.45 | −1.57 −1.34 1.32 | 0.34 |
| Ga99 | 2.71 | −1.17 1.37 2.02 | 0.04 |
| In116 | 2.97 | 1.40 −1.58 2.09 | 0.07 |
| Na52 | 3.05 | 0.15 2.87 −1.02 | 0.11 |
| Na58 | 3.28 | −0.05 −0.08 −3.28 | 0.07 |
| Na51 | 3.45 | −0.31 −3.19 −1.27 | 0.21 |
| Na57 | 3.47 | 3.25 −0.14 −1.20 | 0.18 |
| Na48 | 3.62 | −3.39 −0.08 −1.26 | 0.18 |
| Cu77 | 4.09 | −0.73 −0.80 3.94 | 0.14 |
| Ga97 | 4.33 | 1.10 0.85 4.11 | 0.08 |
| In105 | 4.33 | 3.23 2.88 0.17 | 0.17 |
| In114 | 4.35 | −3.11 3.03 0.12 | 0.03 |
| Cu73 | 4.35 | 0.50 2.95 3.15 | 0.08 |

E_defect − E_perfect = −1181.1785 − (−1192.7242) = 11.546 eV.

With the second sampling of k the same atoms gave this.

```
   1 F= -.11812215E+04 E0= -.11811826E+04  d E =-.778928E-01
```

There the difference is −1181.1826 − (−1192.6646) = 11.482 eV, which is the one used, as that mesh is denser. The error bar is √(0.064² + 0.001²), which is rounded to 0.07 eV.

Against the pure elements, E_f = 11.482 + (−11.032) = 0.45 ± 0.07 eV. It becomes 0.45 + (−0.28) = 0.17 eV when In-rich and 0.45 + (−0.29) = 0.16 eV when In-poor.

#### The Ga interstitial, from void 5

##### Charge 0

VASP printed this energy after each step of the relaxation, in eV, and then these last iterations.

```
   1 F= -.12023694E+04 E0= -.12023254E+04  d E =-.880758E-01
   1 F= -.12025624E+04 E0= -.12025197E+04  d E =-.120256E+04
   2 F= -.12027689E+04 E0= -.12027280E+04  d E =-.120277E+04
   3 F= -.12028010E+04 E0= -.12027598E+04  d E =-.120280E+04
   4 F= -.12028150E+04 E0= -.12027731E+04  d E =-.120282E+04
   5 F= -.12028248E+04 E0= -.12027831E+04  d E =-.120282E+04
   6 F= -.12028231E+04 E0= -.12027819E+04  d E =-.120282E+04
   7 F= -.12028337E+04 E0= -.12027922E+04  d E =-.120283E+04
   8 F= -.12028363E+04 E0= -.12027945E+04  d E =-.120284E+04
   9 F= -.12028402E+04 E0= -.12027985E+04  d E =-.120284E+04
  10 F= -.12028417E+04 E0= -.12028003E+04  d E =-.120284E+04
  11 F= -.12028492E+04 E0= -.12028076E+04  d E =-.120285E+04
  12 F= -.12028517E+04 E0= -.12028098E+04  d E =-.120285E+04
  13 F= -.12028551E+04 E0= -.12028132E+04  d E =-.120286E+04
  14 F= -.12028580E+04 E0= -.12028159E+04  d E =-.120286E+04
  15 F= -.12028610E+04 E0= -.12028189E+04  d E =-.120286E+04
  16 F= -.12028602E+04 E0= -.12028179E+04  d E =-.120286E+04
  17 F= -.12028657E+04 E0= -.12028235E+04  d E =-.120287E+04
  18 F= -.12028636E+04 E0= -.12028214E+04  d E =-.120286E+04
  19 F= -.12028688E+04 E0= -.12028267E+04  d E =-.120287E+04
  20 F= -.12028655E+04 E0= -.12028233E+04  d E =-.120287E+04
  21 F= -.12028719E+04 E0= -.12028298E+04  d E =-.120287E+04
  22 F= -.12028710E+04 E0= -.12028288E+04  d E =-.120287E+04
  23 F= -.12028755E+04 E0= -.12028333E+04  d E =-.120288E+04
   1 F= -.12028773E+04 E0= -.12028351E+04  d E =-.844493E-01

       N       E                     dE             d eps       ncg     rms          rms(c)
...
DAV:   2    -0.120288642091E+04    0.28543E-01   -0.36476E-01 15608   0.607E+00    0.138E+00
DAV:   3    -0.120287384084E+04    0.12580E-01   -0.84083E-02 12520   0.404E+00    0.951E-01
DAV:   4    -0.120287677397E+04   -0.29331E-02   -0.67455E-02 11616   0.213E+00    0.411E-01
DAV:   5    -0.120287750514E+04   -0.73117E-03   -0.27563E-02 11808   0.132E+00    0.173E-01
DAV:   6    -0.120287729418E+04    0.21096E-03   -0.55733E-03 10888   0.481E-01    0.108E-01
DAV:   7    -0.120287727918E+04    0.15002E-04   -0.22670E-03 10016   0.332E-01
   1 F= -.12028773E+04 E0= -.12028351E+04  d E =-.844493E-01

  free  energy   TOTEN  =     -1202.87727918 eV
  energy  without entropy=    -1202.79282987  energy(sigma->0) =    -1202.83505452
```

It started from PET-MAD's structure, slightly shaken. In 25 steps F fell by 0.51 eV, E0 ended at −1202.8350 eV, and the largest force ended at 0.167 eV/Å. The relaxation and the second sampling of k took 375 min of wall time on 16 CPU cores.

Its atoms are Li 1 to 18, C 19 to 42, Na 43 to 60, Cu 61 to 84, Ga 85 to 103 and In 104 to 121. These are the relaxed atoms nearest to the defect, and any others that moved far.

| Atom | From the defect (Å) | Offset x, y, z (Å) | Moved (Å) |
|---|---|---|---|
| Ga103 (the defect's) | 0.00 | 0.00 0.00 0.00 |  |
| C32 | 2.05 | −1.21 −0.97 −1.34 | 0.76 |
| C28 | 2.05 | 1.14 0.95 −1.41 | 0.64 |
| In120 | 2.72 | −1.37 1.54 1.78 | 0.15 |
| Na56 | 2.79 | 1.51 −2.07 −1.12 | 0.78 |
| In107 | 2.85 | 1.18 −1.75 1.93 | 0.49 |
| Na51 | 2.94 | 2.11 1.85 0.87 | 0.38 |
| Na53 | 2.94 | −1.67 2.00 −1.36 | 0.48 |
| Na52 | 2.99 | −2.30 −1.67 0.94 | 0.26 |
| Li17 | 3.18 | −0.05 −0.06 −3.18 | 0.17 |
| C31 | 3.27 | −2.19 −1.54 −1.88 | 0.51 |
| C27 | 3.28 | 1.82 1.79 −2.06 | 0.33 |
| Ga96 | 4.05 | −0.25 0.26 4.03 | 0.06 |
| Li6 | 4.27 | 3.10 0.04 −2.94 | 0.27 |
| C19 | 4.62 | 3.86 −1.77 −1.81 | 0.49 |
| Na57 | 4.82 | 0.61 −4.73 0.71 | 0.32 |
| C36 | 4.94 | 1.26 −4.29 −2.09 | 0.33 |

E_defect − E_perfect = −1202.8350 − (−1192.7242) = −10.111 eV.

With the second sampling of k the same atoms gave this.

```
   1 F= -.12028479E+04 E0= -.12027991E+04  d E =-.976577E-01
```

There the difference is −1202.7991 − (−1192.6646) = −10.134 eV, which is the one used, as that mesh is denser. The error bar is √(0.024² + 0.005²), which is rounded to 0.03 eV.

Against the pure elements, E_f = −10.134 − (−11.032) = 0.90 ± 0.03 eV. It becomes 0.90 − (−0.28) = 1.18 eV when In-rich and 0.90 − (−0.29) = 1.18 eV when In-poor.

#### The Ga-on-Na antisite, on site Na1

##### Charge 0

VASP printed this energy after each step of the relaxation, in eV, and then these last iterations.

```
   1 F= -.11990080E+04 E0= -.11989634E+04  d E =-.892622E-01
   1 F= -.11991091E+04 E0= -.11990659E+04  d E =-.119911E+04
   2 F= -.11991906E+04 E0= -.11991490E+04  d E =-.119919E+04
   3 F= -.11992226E+04 E0= -.11991819E+04  d E =-.119922E+04
   4 F= -.11992373E+04 E0= -.11991967E+04  d E =-.119924E+04
   5 F= -.11992445E+04 E0= -.11992038E+04  d E =-.119924E+04
   6 F= -.11992482E+04 E0= -.11992074E+04  d E =-.119925E+04
   7 F= -.11992516E+04 E0= -.11992108E+04  d E =-.119925E+04
   8 F= -.11992539E+04 E0= -.11992133E+04  d E =-.119925E+04
   9 F= -.11992558E+04 E0= -.11992153E+04  d E =-.119926E+04
  10 F= -.11992566E+04 E0= -.11992164E+04  d E =-.119926E+04
  11 F= -.11992589E+04 E0= -.11992188E+04  d E =-.119926E+04
  12 F= -.11992574E+04 E0= -.11992172E+04  d E =-.119926E+04
  13 F= -.11992613E+04 E0= -.11992213E+04  d E =-.119926E+04
  14 F= -.11992618E+04 E0= -.11992222E+04  d E =-.119926E+04
  15 F= -.11992636E+04 E0= -.11992241E+04  d E =-.119926E+04
  16 F= -.11992619E+04 E0= -.11992227E+04  d E =-.119926E+04
  17 F= -.11992651E+04 E0= -.11992259E+04  d E =-.119927E+04
   1 F= -.11992651E+04 E0= -.11992259E+04  d E =-.784363E-01

       N       E                     dE             d eps       ncg     rms          rms(c)
DAV:   1    -0.119926518434E+04   -0.11993E+04   -0.28862E-04  4896   0.281E-01    0.507E-02
DAV:   2    -0.119926515112E+04    0.33220E-04   -0.62420E-04  6072   0.365E-01    0.419E-02
DAV:   3    -0.119926511442E+04    0.36704E-04   -0.14230E-04  4544   0.143E-01    0.463E-03
DAV:   4    -0.119926511516E+04   -0.73630E-06   -0.23786E-05  4544   0.223E-02
   1 F= -.11992651E+04 E0= -.11992259E+04  d E =-.784363E-01

  free  energy   TOTEN  =     -1199.26511516 eV
  energy  without entropy=    -1199.18667884  energy(sigma->0) =    -1199.22589700
```

It started from PET-MAD's structure, slightly shaken. In 19 steps F fell by 0.26 eV, E0 ended at −1199.2259 eV, and the largest force ended at 0.116 eV/Å. The relaxation took 450 min of wall time on 16 CPU cores.

Its atoms are Li 1 to 18, C 19 to 42, Na 43 to 59, Cu 60 to 83, Ga 84 to 102 and In 103 to 120. These are the relaxed atoms nearest to the defect, and any others that moved far.

| Atom | From the defect (Å) | Offset x, y, z (Å) | Moved (Å) |
|---|---|---|---|
| Ga93 (the defect's) | 0.00 | 0.00 0.00 0.00 | 0.48 |
| C31 | 2.15 | 0.10 0.24 −2.13 | 0.46 |
| Ga100 | 2.69 | 0.24 −2.52 0.91 | 0.34 |
| In112 | 3.07 | −0.75 1.46 2.60 | 0.13 |
| In115 | 3.08 | −2.88 0.21 1.06 | 0.08 |
| In119 | 3.15 | 1.32 2.75 0.76 | 0.25 |
| C32 | 3.19 | 1.00 0.24 −3.02 | 0.27 |
| Na47 | 3.35 | −2.66 0.17 −2.02 | 0.12 |
| In106 | 3.44 | 3.27 0.21 1.04 | 0.23 |
| Ga99 | 3.61 | −0.76 −1.54 3.17 | 0.17 |
| Na57 | 3.63 | 0.28 −2.89 −2.16 | 0.07 |
| Ga94 | 3.68 | 2.00 −1.67 2.60 | 0.09 |
| Na59 | 3.75 | −1.84 3.26 −0.29 | 0.02 |
| Na52 | 4.15 | 1.23 3.22 −2.30 | 0.07 |

E_defect − E_perfect = −1199.2259 − (−1192.7242) = −6.502 eV.

The error bar lacks the part for the sampling of k, which wasn't measured. The error bar is √(0.000² + 0.024²), which is rounded to 0.03 eV.

Against the pure elements, E_f = −6.502 + (−3.278) − (−11.032) = 1.25 ± 0.03 eV. It becomes 1.25 + (0.08) − (−0.28) = 1.61 eV when In-rich and 1.25 + (0.15) − (−0.29) = 1.69 eV when In-poor.

#### The Ga-on-Li antisite, on site Li2

##### Charge 0

VASP printed this energy after each step of the relaxation, in eV, and then these last iterations.

```
   1 F= -.12001181E+04 E0= -.12000729E+04  d E =-.903874E-01
   1 F= -.12001982E+04 E0= -.12001543E+04  d E =-.120020E+04
   2 F= -.12002511E+04 E0= -.12002083E+04  d E =-.120025E+04
   3 F= -.12002682E+04 E0= -.12002259E+04  d E =-.120027E+04
   4 F= -.12002789E+04 E0= -.12002372E+04  d E =-.120028E+04
   5 F= -.12002860E+04 E0= -.12002440E+04  d E =-.120029E+04
   6 F= -.12002897E+04 E0= -.12002470E+04  d E =-.120029E+04
   7 F= -.12002924E+04 E0= -.12002496E+04  d E =-.120029E+04
   8 F= -.12002601E+04 E0= -.12002169E+04  d E =-.120026E+04
   9 F= -.12002950E+04 E0= -.12002522E+04  d E =-.120030E+04
  10 F= -.12002977E+04 E0= -.12002550E+04  d E =-.120030E+04
  11 F= -.12002597E+04 E0= -.12002184E+04  d E =-.120026E+04
  12 F= -.12002947E+04 E0= -.12002524E+04  d E =-.120029E+04
  13 F= -.12002999E+04 E0= -.12002576E+04  d E =-.120030E+04
  14 F= -.12002973E+04 E0= -.12002546E+04  d E =-.120030E+04
  15 F= -.12003017E+04 E0= -.12002591E+04  d E =-.120030E+04
  16 F= -.12002888E+04 E0= -.12002464E+04  d E =-.120029E+04
  17 F= -.12003018E+04 E0= -.12002593E+04  d E =-.120030E+04
   1 F= -.12003018E+04 E0= -.12002592E+04  d E =-.851301E-01

       N       E                     dE             d eps       ncg     rms          rms(c)
DAV:   1    -0.120030182474E+04   -0.12003E+04   -0.76416E-05  4728   0.122E-01    0.237E-02
DAV:   2    -0.120030181588E+04    0.88680E-05   -0.14306E-04  4616   0.172E-01    0.191E-02
DAV:   3    -0.120030180770E+04    0.81808E-05   -0.33006E-05  4568   0.752E-02    0.205E-03
DAV:   4    -0.120030180833E+04   -0.63506E-06   -0.69791E-06  4544   0.110E-02
   1 F= -.12003018E+04 E0= -.12002592E+04  d E =-.851301E-01

  free  energy   TOTEN  =     -1200.30180833 eV
  energy  without entropy=    -1200.21667820  energy(sigma->0) =    -1200.25924326
```

It started from PET-MAD's structure, slightly shaken. In 19 steps F fell by 0.18 eV, E0 ended at −1200.2592 eV, and the largest force ended at 0.057 eV/Å. The relaxation and the second sampling of k took 364 min of wall time on 16 CPU cores.

Its atoms are Li 1 to 17, C 18 to 41, Na 42 to 59, Cu 60 to 83, Ga 84 to 102 and In 103 to 120. These are the relaxed atoms nearest to the defect, and any others that moved far.

| Atom | From the defect (Å) | Offset x, y, z (Å) | Moved (Å) |
|---|---|---|---|
| Ga93 (the defect's) | 0.00 | 0.00 0.00 0.00 | 0.45 |
| C20 | 2.05 | 0.42 0.80 1.84 | 0.40 |
| Ga101 | 2.53 | −2.21 0.99 −0.76 | 0.15 |
| In120 | 2.74 | 0.41 −2.57 −0.84 | 0.08 |
| In116 | 2.90 | 2.05 −0.16 −2.05 | 0.07 |
| Cu66 | 2.93 | −1.64 −1.10 −2.17 | 0.12 |
| In104 | 3.05 | 0.07 2.27 −2.04 | 0.10 |
| Li3 | 3.18 | −2.83 −1.43 0.22 | 0.04 |
| Na44 | 3.28 | −0.88 2.98 1.04 | 0.14 |
| C21 | 3.29 | 0.51 1.53 2.87 | 0.37 |
| Na45 | 3.46 | 2.30 2.34 1.10 | 0.10 |
| Na58 | 3.79 | −1.47 −0.20 3.48 | 0.06 |
| Li11 | 3.81 | 3.51 −1.45 0.23 | 0.07 |
| Li17 | 3.97 | 1.64 −3.19 1.69 | 0.02 |

E_defect − E_perfect = −1200.2592 − (−1192.7242) = −7.535 eV.

With the second sampling of k the same atoms gave this.

```
   1 F= -.12002833E+04 E0= -.12002377E+04  d E =-.910525E-01
```

There the difference is −1200.2377 − (−1192.6646) = −7.573 eV, which is the one used, as that mesh is denser. The error bar is √(0.038² + 0.006²), which is rounded to 0.04 eV.

Against the pure elements, E_f = −7.573 + (−2.321) − (−11.032) = 1.14 ± 0.04 eV. It becomes 1.14 + (−0.16) − (−0.28) = 1.26 eV when In-rich and 1.14 + (−0.16) − (−0.29) = 1.26 eV when In-poor.

#### The Ga-on-In antisite, on site In1

##### Charge 0

VASP printed this energy after each step of the relaxation, in eV, and then these last iterations.

```
   1 F= -.11814991E+04 E0= -.11814643E+04  d E =-.695914E-01
   1 F= -.11815406E+04 E0= -.11815076E+04  d E =-.118154E+04
   2 F= -.11815566E+04 E0= -.11815248E+04  d E =-.118156E+04
   3 F= -.11815515E+04 E0= -.11815214E+04  d E =-.118155E+04
   4 F= -.11815646E+04 E0= -.11815338E+04  d E =-.118156E+04
   5 F= -.11815631E+04 E0= -.11815307E+04  d E =-.118156E+04
   6 F= -.11815703E+04 E0= -.11815386E+04  d E =-.118157E+04
   7 F= -.11815656E+04 E0= -.11815356E+04  d E =-.118157E+04
   8 F= -.11815734E+04 E0= -.11815427E+04  d E =-.118157E+04
   9 F= -.11815743E+04 E0= -.11815427E+04  d E =-.118157E+04
  10 F= -.11815757E+04 E0= -.11815442E+04  d E =-.118158E+04
   1 F= -.11815756E+04 E0= -.11815446E+04  d E =-.620257E-01
   1 F= -.11815768E+04 E0= -.11815455E+04  d E =-.626255E-01

       N       E                     dE             d eps       ncg     rms          rms(c)
...
DAV:   3    -0.118157348468E+04    0.27662E-01   -0.13040E-01 12424   0.552E+00    0.118E+00
DAV:   4    -0.118157693872E+04   -0.34540E-02   -0.80222E-02 11088   0.236E+00    0.659E-01
DAV:   5    -0.118157662287E+04    0.31585E-03   -0.25851E-02 10944   0.139E+00    0.158E-01
DAV:   6    -0.118157685608E+04   -0.23321E-03   -0.83585E-03 11356   0.697E-01    0.121E-01
DAV:   7    -0.118157683046E+04    0.25622E-04   -0.27087E-03  8896   0.353E-01    0.729E-02
DAV:   8    -0.118157682130E+04    0.91600E-05   -0.85751E-04  6452   0.146E-01
   1 F= -.11815768E+04 E0= -.11815455E+04  d E =-.626255E-01

  free  energy   TOTEN  =     -1181.57682130 eV
  energy  without entropy=    -1181.51419579  energy(sigma->0) =    -1181.54550854
```

It started from PET-MAD's structure, slightly shaken. In 13 steps F fell by 0.08 eV, E0 ended at −1181.5455 eV, and the largest force ended at 0.031 eV/Å. The relaxation and the second sampling of k took 401 min of wall time on 16 CPU cores.

Its atoms are Li 1 to 18, C 19 to 42, Na 43 to 60, Cu 61 to 84, Ga 85 to 103 and In 104 to 120. These are the relaxed atoms nearest to the defect, and any others that moved far.

| Atom | From the defect (Å) | Offset x, y, z (Å) | Moved (Å) |
|---|---|---|---|
| Ga103 (the defect's) | 0.00 | 0.00 0.00 0.00 | 0.13 |
| Cu81 | 2.45 | 0.94 0.83 2.11 | 0.06 |
| Cu73 | 2.55 | 1.41 −1.49 1.52 | 0.08 |
| Cu80 | 2.61 | −1.40 1.36 1.73 | 0.10 |
| In115 | 2.77 | −1.96 −1.33 −1.44 | 0.23 |
| In119 | 2.94 | 1.90 1.39 −1.77 | 0.09 |
| Ga96 | 3.02 | 2.97 0.22 0.51 | 0.03 |
| In109 | 3.09 | 0.43 3.03 0.43 | 0.04 |
| Ga99 | 3.10 | −0.21 −3.07 0.39 | 0.03 |
| Cu83 | 3.17 | −2.20 −1.82 1.38 | 0.01 |
| Na52 | 3.36 | 1.12 −1.58 −2.75 | 0.04 |
| Ga87 | 3.41 | −3.36 0.22 0.51 | 0.04 |
| Ga102 | 3.43 | −0.73 −0.58 3.30 | 0.02 |
| Na60 | 3.57 | −1.20 1.69 −2.91 | 0.02 |

E_defect − E_perfect = −1181.5455 − (−1192.7242) = 11.179 eV.

With the second sampling of k the same atoms gave this.

```
   1 F= -.11815249E+04 E0= -.11814806E+04  d E =-.886191E-01
```

There the difference is −1181.4806 − (−1192.6646) = 11.184 eV, which is the one used, as that mesh is denser. The error bar is √(0.005² + 0.000²), which is rounded to 0.01 eV.

Against the pure elements, E_f = 11.184 + (−22.216) − (−11.032) = 0.00 ± 0.01 eV. It becomes 0.00 + (−0.26) − (−0.28) = 0.02 eV when In-rich and 0.00 + (−0.34) − (−0.29) = −0.05 eV when In-poor.

#### The Ga-on-Cu antisite, on site Cu7

##### Charge 0

VASP printed this energy after each step of the relaxation, in eV, and then these last iterations.

```
   1 F= -.11932320E+04 E0= -.11931973E+04  d E =-.693657E-01
   1 F= -.11932774E+04 E0= -.11932436E+04  d E =-.119328E+04
   2 F= -.11932965E+04 E0= -.11932634E+04  d E =-.119330E+04
   3 F= -.11933012E+04 E0= -.11932682E+04  d E =-.119330E+04
   4 F= -.11933039E+04 E0= -.11932708E+04  d E =-.119330E+04
   5 F= -.11933078E+04 E0= -.11932744E+04  d E =-.119331E+04
   6 F= -.11933012E+04 E0= -.11932670E+04  d E =-.119330E+04
   7 F= -.11933110E+04 E0= -.11932772E+04  d E =-.119331E+04
   8 F= -.11933128E+04 E0= -.11932796E+04  d E =-.119331E+04
   9 F= -.11933147E+04 E0= -.11932815E+04  d E =-.119331E+04
  10 F= -.11933153E+04 E0= -.11932820E+04  d E =-.119332E+04
  11 F= -.11933162E+04 E0= -.11932830E+04  d E =-.119332E+04
  12 F= -.11933167E+04 E0= -.11932838E+04  d E =-.119332E+04
  13 F= -.11933178E+04 E0= -.11932849E+04  d E =-.119332E+04
  14 F= -.11933152E+04 E0= -.11932822E+04  d E =-.119332E+04
  15 F= -.11933188E+04 E0= -.11932857E+04  d E =-.119332E+04
  16 F= -.11933141E+04 E0= -.11932809E+04  d E =-.119331E+04
   1 F= -.11933192E+04 E0= -.11932860E+04  d E =-.664140E-01

       N       E                     dE             d eps       ncg     rms          rms(c)
...
DAV:   4    -0.119331970111E+04   -0.14588E-01   -0.19715E-01 11172   0.386E+00    0.860E-01
DAV:   5    -0.119331878903E+04    0.91208E-03   -0.70238E-02 10408   0.247E+00    0.277E-01
DAV:   6    -0.119331887217E+04   -0.83136E-04   -0.17096E-02 10040   0.919E-01    0.171E-01
DAV:   7    -0.119331916489E+04   -0.29272E-03   -0.85531E-03  9640   0.588E-01    0.112E-01
DAV:   8    -0.119331919351E+04   -0.28623E-04   -0.25486E-03  8128   0.321E-01    0.581E-02
DAV:   9    -0.119331923294E+04   -0.39424E-04   -0.10768E-03  6304   0.178E-01
   1 F= -.11933192E+04 E0= -.11932860E+04  d E =-.664140E-01

  free  energy   TOTEN  =     -1193.31923294 eV
  energy  without entropy=    -1193.25281897  energy(sigma->0) =    -1193.28602595
```

It started from PET-MAD's structure, slightly shaken. In 18 steps F fell by 0.09 eV, E0 ended at −1193.2860 eV, and the largest force ended at 0.040 eV/Å. The relaxation and the second sampling of k took 446 min of wall time on 16 CPU cores.

Its atoms are Li 1 to 18, C 19 to 42, Na 43 to 60, Cu 61 to 83, Ga 84 to 102 and In 103 to 120. These are the relaxed atoms nearest to the defect, and any others that moved far.

| Atom | From the defect (Å) | Offset x, y, z (Å) | Moved (Å) |
|---|---|---|---|
| Ga93 (the defect's) | 0.00 | 0.00 0.00 0.00 | 0.09 |
| Cu80 | 2.49 | −0.31 −0.15 −2.46 | 0.03 |
| Cu83 | 2.50 | 0.13 −2.46 −0.44 | 0.02 |
| Ga91 | 2.58 | −0.60 2.08 1.40 | 0.11 |
| Cu70 | 2.64 | −0.72 2.16 −1.33 | 0.03 |
| Cu63 | 2.67 | 1.89 −1.02 −1.58 | 0.06 |
| Li12 | 2.80 | −1.53 −0.22 2.33 | 0.25 |
| In111 | 2.84 | 2.10 −1.49 1.20 | 0.16 |
| Ga102 | 2.90 | −2.05 −1.56 −1.35 | 0.02 |
| Ga88 | 2.93 | 1.49 1.40 −2.10 | 0.08 |
| In116 | 3.05 | −2.88 0.99 0.00 | 0.13 |
| Li2 | 3.14 | 1.67 1.02 2.45 | 0.03 |
| In107 | 3.64 | 3.52 0.93 −0.02 | 0.02 |
| In113 | 3.68 | 1.60 3.31 0.04 | 0.03 |

E_defect − E_perfect = −1193.2860 − (−1192.7242) = −0.562 eV.

With the second sampling of k the same atoms gave this.

```
   1 F= -.11932851E+04 E0= -.11932377E+04  d E =-.947228E-01
```

There the difference is −1193.2378 − (−1192.6646) = −0.573 eV, which is the one used, as that mesh is denser. The error bar is √(0.011² + 0.001²), which is rounded to 0.01 eV.

Against the pure elements, E_f = −0.573 − (−11.032) + (−10.534) = −0.07 ± 0.01 eV. It becomes −0.07 − (−0.28) + (0.15) = 0.36 eV when In-rich and −0.07 − (−0.29) + (0.15) = 0.37 eV when In-poor.

#### The Cu vacancy, on site Cu9

##### Charge 0

VASP printed this energy after each step of the relaxation, in eV, and then these last iterations.

```
   1 F= -.11819061E+04 E0= -.11818571E+04  d E =-.979688E-01
   1 F= -.11819835E+04 E0= -.11819360E+04  d E =-.118198E+04
   2 F= -.11820138E+04 E0= -.11819676E+04  d E =-.118201E+04
   3 F= -.11820207E+04 E0= -.11819752E+04  d E =-.118202E+04
   4 F= -.11820233E+04 E0= -.11819784E+04  d E =-.118202E+04
   5 F= -.11820260E+04 E0= -.11819813E+04  d E =-.118203E+04
   6 F= -.11820309E+04 E0= -.11819860E+04  d E =-.118203E+04
   7 F= -.11820337E+04 E0= -.11819886E+04  d E =-.118203E+04
   8 F= -.11820336E+04 E0= -.11819886E+04  d E =-.118203E+04
   9 F= -.11820353E+04 E0= -.11819904E+04  d E =-.118204E+04
  10 F= -.11820346E+04 E0= -.11819898E+04  d E =-.118203E+04
  11 F= -.11820368E+04 E0= -.11819918E+04  d E =-.118204E+04
  12 F= -.11820368E+04 E0= -.11819917E+04  d E =-.118204E+04
  13 F= -.11820370E+04 E0= -.11819920E+04  d E =-.118204E+04
  14 F= -.11820353E+04 E0= -.11819904E+04  d E =-.118204E+04
   1 F= -.11820376E+04 E0= -.11819927E+04  d E =-.898913E-01

       N       E                     dE             d eps       ncg     rms          rms(c)
...
DAV:   3    -0.118203272103E+04    0.24792E-01   -0.91795E-02 12520   0.526E+00    0.113E+00
DAV:   4    -0.118203741353E+04   -0.46925E-02   -0.71676E-02 10744   0.255E+00    0.549E-01
DAV:   5    -0.118203753273E+04   -0.11920E-03   -0.29574E-02 10960   0.161E+00    0.157E-01
DAV:   6    -0.118203752080E+04    0.11924E-04   -0.69637E-03 10064   0.616E-01    0.105E-01
DAV:   7    -0.118203758353E+04   -0.62724E-04   -0.28933E-03  9072   0.368E-01    0.667E-02
DAV:   8    -0.118203759592E+04   -0.12391E-04   -0.84474E-04  6096   0.203E-01
   1 F= -.11820376E+04 E0= -.11819927E+04  d E =-.898913E-01

  free  energy   TOTEN  =     -1182.03759592 eV
  energy  without entropy=    -1181.94770465  energy(sigma->0) =    -1181.99265029
```

It started from PET-MAD's structure, slightly shaken. In 16 steps F fell by 0.13 eV, E0 ended at −1181.9926 eV, and the largest force ended at 0.032 eV/Å. The relaxation and the second sampling of k took 314 min of wall time on 16 CPU cores.

Its atoms are Li 1 to 18, C 19 to 42, Na 43 to 60, Cu 61 to 83, Ga 84 to 101 and In 102 to 119. These are the relaxed atoms nearest to the defect, and any others that moved far.

| Atom | From the defect (Å) | Offset x, y, z (Å) | Moved (Å) |
|---|---|---|---|
| Cu79 | 1.99 | 0.16 0.12 1.98 | 0.47 |
| Ga88 | 2.21 | 1.66 1.40 0.39 | 0.20 |
| Ga101 | 2.34 | −1.60 −1.39 0.99 | 0.18 |
| Cu80 | 2.35 | −2.24 0.67 −0.23 | 0.18 |
| Cu73 | 2.38 | 0.49 −2.28 −0.49 | 0.09 |
| In111 | 2.41 | −0.99 −0.77 −2.06 | 0.23 |
| Cu63 | 2.51 | 2.17 −0.92 0.85 | 0.05 |
| Ga95 | 2.65 | 1.98 −0.64 −1.64 | 0.07 |
| Cu70 | 2.67 | −0.41 2.40 1.10 | 0.09 |
| In107 | 2.87 | −0.53 2.26 −1.68 | 0.05 |
| Cu83 | 3.17 | 0.43 −2.38 2.05 | 0.07 |
| In115 | 3.64 | −2.45 1.06 2.48 | 0.04 |
| Cu68 | 3.95 | 3.90 0.53 −0.35 | 0.07 |
| Cu65 | 4.04 | −2.62 3.06 0.27 | 0.06 |

E_defect − E_perfect = −1181.9926 − (−1192.7242) = 10.732 eV.

With the second sampling of k the same atoms gave this.

```
   1 F= -.11820062E+04 E0= -.11819615E+04  d E =-.892315E-01
```

There the difference is −1181.9615 − (−1192.6646) = 10.703 eV, which is the one used, as that mesh is denser. The error bar is √(0.028² + 0.000²), which is rounded to 0.03 eV.

Against the pure elements, E_f = 10.703 + (−10.534) = 0.17 ± 0.03 eV. It becomes 0.17 + (0.15) = 0.32 eV when In-rich and 0.17 + (0.15) = 0.32 eV when In-poor.

#### The Cu interstitial, from void 5

##### Charge 0

VASP printed this energy after each step of the relaxation, in eV, and then these last iterations.

```
   1 F= -.12027002E+04 E0= -.12026678E+04  d E =-.648637E-01
   1 F= -.12028536E+04 E0= -.12028228E+04  d E =-.120285E+04
   2 F= -.12030288E+04 E0= -.12030000E+04  d E =-.120303E+04
   3 F= -.12030529E+04 E0= -.12030239E+04  d E =-.120305E+04
   4 F= -.12030670E+04 E0= -.12030373E+04  d E =-.120307E+04
   5 F= -.12030717E+04 E0= -.12030417E+04  d E =-.120307E+04
   6 F= -.12030768E+04 E0= -.12030468E+04  d E =-.120308E+04
   7 F= -.12030792E+04 E0= -.12030495E+04  d E =-.120308E+04
   8 F= -.12030816E+04 E0= -.12030522E+04  d E =-.120308E+04
   9 F= -.12030838E+04 E0= -.12030546E+04  d E =-.120308E+04
  10 F= -.12030849E+04 E0= -.12030554E+04  d E =-.120308E+04
  11 F= -.12030874E+04 E0= -.12030579E+04  d E =-.120309E+04
  12 F= -.12030738E+04 E0= -.12030442E+04  d E =-.120307E+04
  13 F= -.12030886E+04 E0= -.12030593E+04  d E =-.120309E+04
   1 F= -.12030886E+04 E0= -.12030592E+04  d E =-.587896E-01

       N       E                     dE             d eps       ncg     rms          rms(c)
DAV:   1    -0.120308866319E+04   -0.12031E+04   -0.14168E-04  4728   0.186E-01    0.336E-02
DAV:   2    -0.120308865411E+04    0.90845E-05   -0.29037E-04  4816   0.282E-01    0.298E-02
DAV:   3    -0.120308863128E+04    0.22830E-04   -0.72834E-05  4576   0.128E-01    0.317E-03
DAV:   4    -0.120308863250E+04   -0.12236E-05   -0.13785E-05  4544   0.157E-02
   1 F= -.12030886E+04 E0= -.12030592E+04  d E =-.587896E-01

  free  energy   TOTEN  =     -1203.08863250 eV
  energy  without entropy=    -1203.02984293  energy(sigma->0) =    -1203.05923771
```

It started from PET-MAD's structure, slightly shaken. In 15 steps F fell by 0.39 eV, E0 ended at −1203.0592 eV, and the largest force ended at 0.099 eV/Å. The relaxation took 450 min of wall time on 16 CPU cores.

Its atoms are Li 1 to 18, C 19 to 42, Na 43 to 60, Cu 61 to 85, Ga 86 to 103 and In 104 to 121. These are the relaxed atoms nearest to the defect, and any others that moved far.

| Atom | From the defect (Å) | Offset x, y, z (Å) | Moved (Å) |
|---|---|---|---|
| Cu85 (the defect's) | 0.00 | 0.00 0.00 0.00 |  |
| C32 | 1.93 | −1.23 −1.09 −1.03 | 0.69 |
| C28 | 1.94 | 1.27 0.99 −1.08 | 0.59 |
| Na56 | 2.61 | 1.54 −1.98 −0.71 | 0.59 |
| In120 | 2.66 | −1.10 1.27 2.06 | 0.10 |
| Na53 | 2.70 | −1.65 1.89 −0.99 | 0.53 |
| Li17 | 2.75 | 0.02 −0.11 −2.75 | 0.25 |
| In107 | 2.81 | 0.91 −1.34 2.29 | 0.16 |
| Na51 | 2.96 | 2.13 1.68 1.18 | 0.27 |
| Na52 | 3.03 | −2.17 −1.74 1.21 | 0.18 |
| C31 | 3.18 | −2.20 −1.69 −1.55 | 0.47 |
| C27 | 3.18 | 2.00 1.79 −1.72 | 0.23 |
| Li6 | 4.07 | 3.17 0.03 −2.56 | 0.20 |
| Li15 | 4.12 | −3.15 0.04 −2.66 | 0.16 |
| C19 | 4.49 | 3.91 −1.73 −1.35 | 0.32 |

These pairs are much closer than any of their kind in the perfect crystal: Na–Cu at 2.61 Å, Na–Cu at 2.70 Å, Na–Cu at 2.96 Å and Na–Cu at 3.03 Å.

E_defect − E_perfect = −1203.0592 − (−1192.7242) = −10.335 eV.

The error bar lacks the part for the sampling of k, which wasn't measured. The error bar is √(0.000² + 0.018²), which is rounded to 0.02 eV.

Against the pure elements, E_f = −10.335 − (−10.534) = 0.20 ± 0.02 eV. It becomes 0.20 − (0.15) = 0.04 eV when In-rich and 0.20 − (0.15) = 0.04 eV when In-poor.

#### The Cu-on-Na antisite, on site Na4

##### Charge 0

VASP printed this energy after each step of the relaxation, in eV, and then these last iterations.

```
   1 F= -.11988891E+04 E0= -.11988523E+04  d E =-.735540E-01
   1 F= -.11989866E+04 E0= -.11989513E+04  d E =-.119899E+04
   2 F= -.11990544E+04 E0= -.11990204E+04  d E =-.119905E+04
   3 F= -.11990709E+04 E0= -.11990372E+04  d E =-.119907E+04
   4 F= -.11990415E+04 E0= -.11990086E+04  d E =-.119904E+04
   5 F= -.11990865E+04 E0= -.11990529E+04  d E =-.119909E+04
   6 F= -.11990916E+04 E0= -.11990578E+04  d E =-.119909E+04
   7 F= -.11990097E+04 E0= -.11989746E+04  d E =-.119901E+04
   8 F= -.11990904E+04 E0= -.11990563E+04  d E =-.119909E+04
   9 F= -.11990959E+04 E0= -.11990619E+04  d E =-.119910E+04
  10 F= -.11990631E+04 E0= -.11990298E+04  d E =-.119906E+04
  11 F= -.11990937E+04 E0= -.11990600E+04  d E =-.119909E+04
  12 F= -.11990992E+04 E0= -.11990654E+04  d E =-.119910E+04
  13 F= -.11990829E+04 E0= -.11990484E+04  d E =-.119908E+04
  14 F= -.11990996E+04 E0= -.11990653E+04  d E =-.119910E+04
  15 F= -.11990978E+04 E0= -.11990638E+04  d E =-.119910E+04
  16 F= -.11991022E+04 E0= -.11990681E+04  d E =-.119910E+04
  17 F= -.11991018E+04 E0= -.11990677E+04  d E =-.119910E+04
  18 F= -.11991023E+04 E0= -.11990682E+04  d E =-.119910E+04
   1 F= -.11991020E+04 E0= -.11990681E+04  d E =-.678466E-01

       N       E                     dE             d eps       ncg     rms          rms(c)
...
DAV:   3    -0.119909721036E+04   -0.16157E-02   -0.11787E-01 11544   0.460E+00    0.138E+00
DAV:   4    -0.119910286216E+04   -0.56518E-02   -0.10176E-01 12288   0.356E+00    0.497E-01
DAV:   5    -0.119910196146E+04    0.90070E-03   -0.41509E-02 10112   0.213E+00    0.188E-01
DAV:   6    -0.119910206567E+04   -0.10420E-03   -0.11284E-02 11792   0.728E-01    0.129E-01
DAV:   7    -0.119910197116E+04    0.94508E-04   -0.27460E-03  9840   0.378E-01    0.876E-02
DAV:   8    -0.119910198215E+04   -0.10992E-04   -0.17464E-03  9600   0.212E-01
   1 F= -.11991020E+04 E0= -.11990681E+04  d E =-.678466E-01

  free  energy   TOTEN  =     -1199.10198215 eV
  energy  without entropy=    -1199.03413554  energy(sigma->0) =    -1199.06805885
```

It started from PET-MAD's structure, slightly shaken. In 20 steps F fell by 0.21 eV, E0 ended at −1199.0681 eV, and the largest force ended at 0.068 eV/Å. The relaxation and the second sampling of k took 390 min of wall time on 16 CPU cores.

Its atoms are Li 1 to 18, C 19 to 42, Na 43 to 59, Cu 60 to 84, Ga 85 to 102 and In 103 to 120. These are the relaxed atoms nearest to the defect, and any others that moved far.

| Atom | From the defect (Å) | Offset x, y, z (Å) | Moved (Å) |
|---|---|---|---|
| Cu72 (the defect's) | 0.00 | 0.00 0.00 0.00 | 0.57 |
| C33 | 1.94 | −1.40 −0.88 1.01 | 1.20 |
| C42 | 1.96 | 1.02 1.21 1.17 | 0.56 |
| Ga95 | 2.61 | 0.80 0.68 −2.39 | 0.25 |
| Ga101 | 2.66 | 1.33 −1.70 −1.56 | 0.28 |
| Li10 | 2.77 | −0.32 0.07 2.75 | 0.36 |
| Na45 | 2.96 | 2.95 0.17 0.10 | 0.21 |
| Li16 | 2.97 | 0.35 2.94 0.05 | 0.12 |
| Li2 | 3.03 | −1.96 −2.24 −0.61 | 0.78 |
| C34 | 3.17 | −2.25 −1.21 1.88 | 0.38 |
| C29 | 3.21 | 1.82 2.05 1.67 | 0.08 |
| In114 | 3.30 | −1.66 2.12 −1.90 | 0.07 |
| Na54 | 3.42 | −3.39 0.39 0.02 | 0.23 |
| In113 | 4.10 | −2.60 −0.42 −3.14 | 0.11 |
| C32 | 4.51 | −1.39 1.61 3.97 | 0.35 |

These pairs are much closer than any of their kind in the perfect crystal: Na–Cu at 2.96 Å and Na–Cu at 3.42 Å.

E_defect − E_perfect = −1199.0681 − (−1192.7242) = −6.344 eV.

With the second sampling of k the same atoms gave this.

```
   1 F= -.11990483E+04 E0= -.11990039E+04  d E =-.886828E-01
```

There the difference is −1199.0039 − (−1192.6646) = −6.339 eV, which is the one used, as that mesh is denser. The error bar is √(0.005² + 0.001²), which is rounded to 0.01 eV.

Against the pure elements, E_f = −6.339 + (−3.278) − (−10.534) = 0.92 ± 0.01 eV. It becomes 0.92 + (0.08) − (0.15) = 0.84 eV when In-rich and 0.92 + (0.15) − (0.15) = 0.91 eV when In-poor.

#### The Cu-on-Li antisite, on site Li2

##### Charge 0

VASP printed this energy after each step of the relaxation, in eV, and then these last iterations.

```
   1 F= -.11999479E+04 E0= -.11999104E+04  d E =-.750277E-01
   1 F= -.12000414E+04 E0= -.12000047E+04  d E =-.120004E+04
   2 F= -.12001054E+04 E0= -.12000696E+04  d E =-.120011E+04
   3 F= -.12001306E+04 E0= -.12000952E+04  d E =-.120013E+04
   4 F= -.12001439E+04 E0= -.12001084E+04  d E =-.120014E+04
   5 F= -.12001495E+04 E0= -.12001137E+04  d E =-.120015E+04
   6 F= -.12001567E+04 E0= -.12001210E+04  d E =-.120016E+04
   7 F= -.12001288E+04 E0= -.12000934E+04  d E =-.120013E+04
   8 F= -.12001604E+04 E0= -.12001249E+04  d E =-.120016E+04
   9 F= -.12001628E+04 E0= -.12001273E+04  d E =-.120016E+04
  10 F= -.12001151E+04 E0= -.12000807E+04  d E =-.120012E+04
  11 F= -.12001599E+04 E0= -.12001248E+04  d E =-.120016E+04
  12 F= -.12001656E+04 E0= -.12001304E+04  d E =-.120017E+04
  13 F= -.12001673E+04 E0= -.12001318E+04  d E =-.120017E+04
  14 F= -.12001685E+04 E0= -.12001330E+04  d E =-.120017E+04
  15 F= -.12001546E+04 E0= -.12001186E+04  d E =-.120015E+04
  16 F= -.12001670E+04 E0= -.12001312E+04  d E =-.120017E+04
   1 F= -.12001670E+04 E0= -.12001312E+04  d E =-.715328E-01

       N       E                     dE             d eps       ncg     rms          rms(c)
DAV:   1    -0.120016707170E+04   -0.12002E+04   -0.27035E-04  4824   0.256E-01    0.476E-02
DAV:   2    -0.120016704326E+04    0.28431E-04   -0.55500E-04  6152   0.376E-01    0.413E-02
DAV:   3    -0.120016700438E+04    0.38886E-04   -0.12788E-04  4544   0.164E-01    0.414E-03
DAV:   4    -0.120016700612E+04   -0.17435E-05   -0.17532E-05  4544   0.229E-02
   1 F= -.12001670E+04 E0= -.12001312E+04  d E =-.715328E-01

  free  energy   TOTEN  =     -1200.16700612 eV
  energy  without entropy=    -1200.09547335  energy(sigma->0) =    -1200.13123973
```

It started from PET-MAD's structure, slightly shaken. In 18 steps F fell by 0.22 eV, E0 ended at −1200.1312 eV, and the largest force ended at 0.078 eV/Å. The relaxation took 450 min of wall time on 16 CPU cores.

Its atoms are Li 1 to 17, C 18 to 41, Na 42 to 59, Cu 60 to 84, Ga 85 to 102 and In 103 to 120. These are the relaxed atoms nearest to the defect, and any others that moved far.

| Atom | From the defect (Å) | Offset x, y, z (Å) | Moved (Å) |
|---|---|---|---|
| Cu72 (the defect's) | 0.00 | 0.00 0.00 0.00 | 0.32 |
| C20 | 1.93 | 0.39 0.74 1.74 | 0.31 |
| Ga101 | 2.52 | −2.21 0.91 −0.80 | 0.17 |
| Cu66 | 2.52 | −1.04 −0.75 −2.17 | 0.70 |
| In120 | 2.80 | 0.43 −2.59 −0.96 | 0.13 |
| In116 | 2.95 | 1.93 −0.27 −2.22 | 0.07 |
| In104 | 3.02 | 0.05 2.09 −2.19 | 0.02 |
| Li3 | 3.04 | −2.58 −1.60 −0.05 | 0.31 |
| Na44 | 3.13 | −0.87 2.86 0.93 | 0.08 |
| C21 | 3.17 | 0.52 1.44 2.78 | 0.27 |
| Na45 | 3.23 | 2.25 2.14 0.89 | 0.10 |
| Na58 | 3.57 | −1.47 −0.31 3.24 | 0.12 |
| Li11 | 3.58 | 3.28 −1.42 0.13 | 0.23 |
| Li17 | 3.97 | 1.61 −3.29 1.54 | 0.06 |
| Cu68 | 4.99 | −1.95 −1.39 −4.38 | 0.32 |

These pairs are much closer than any of their kind in the perfect crystal: Na–Cu at 3.13 Å, Na–Cu at 3.23 Å and Cu–Na at 3.57 Å.

E_defect − E_perfect = −1200.1312 − (−1192.7242) = −7.407 eV.

The error bar lacks the part for the sampling of k, which wasn't measured. The error bar is √(0.000² + 0.007²), which is rounded to 0.01 eV.

Against the pure elements, E_f = −7.407 + (−2.321) − (−10.534) = 0.81 ± 0.01 eV. It becomes 0.81 + (−0.16) − (0.15) = 0.49 eV when In-rich and 0.81 + (−0.16) − (0.15) = 0.49 eV when In-poor.

#### The Cu-on-In antisite, on site In5

##### Charge 0

VASP printed this energy after each step of the relaxation, in eV, and then these last iterations.

```
   1 F= -.11806415E+04 E0= -.11805907E+04  d E =-.101600E+00
   1 F= -.11807020E+04 E0= -.11806515E+04  d E =-.118070E+04
   2 F= -.11807355E+04 E0= -.11806851E+04  d E =-.118074E+04
   3 F= -.11807433E+04 E0= -.11806930E+04  d E =-.118074E+04
   4 F= -.11807344E+04 E0= -.11806848E+04  d E =-.118073E+04
   5 F= -.11807513E+04 E0= -.11807013E+04  d E =-.118075E+04
   6 F= -.11807485E+04 E0= -.11806978E+04  d E =-.118075E+04
   7 F= -.11807566E+04 E0= -.11807061E+04  d E =-.118076E+04
   8 F= -.11807584E+04 E0= -.11807080E+04  d E =-.118076E+04
   9 F= -.11807560E+04 E0= -.11807058E+04  d E =-.118076E+04
  10 F= -.11807597E+04 E0= -.11807093E+04  d E =-.118076E+04
  11 F= -.11807605E+04 E0= -.11807100E+04  d E =-.118076E+04
  12 F= -.11807588E+04 E0= -.11807082E+04  d E =-.118076E+04
  13 F= -.11807593E+04 E0= -.11807088E+04  d E =-.118076E+04
  14 F= -.11807405E+04 E0= -.11806899E+04  d E =-.118074E+04
   1 F= -.11807405E+04 E0= -.11806899E+04  d E =-.101117E+00
   1 F= -.11807605E+04 E0= -.11807100E+04  d E =-.100944E+00

       N       E                     dE             d eps       ncg     rms          rms(c)
...
DAV:  10    -0.118076020796E+04   -0.12311E-03   -0.24207E-02 11824   0.113E+00    0.287E-01
DAV:  11    -0.118076082805E+04   -0.62009E-03   -0.86186E-03 11912   0.273E-01    0.279E-01
DAV:  12    -0.118076111026E+04   -0.28221E-03   -0.64590E-04  6120   0.126E-01    0.379E-01
DAV:  13    -0.118076028365E+04    0.82661E-03   -0.13904E-03  9232   0.244E-01    0.145E-01
DAV:  14    -0.118076048988E+04   -0.20623E-03   -0.32997E-03  9448   0.207E-01    0.972E-02
DAV:  15    -0.118076050458E+04   -0.14704E-04   -0.25894E-04  5072   0.446E-02
   1 F= -.11807605E+04 E0= -.11807100E+04  d E =-.100944E+00

  free  energy   TOTEN  =     -1180.76050458 eV
  energy  without entropy=    -1180.65956065  energy(sigma->0) =    -1180.71003261
```

It started from PET-MAD's structure, slightly shaken. In 17 steps F fell by 0.12 eV, E0 ended at −1180.7100 eV, and the largest force ended at 0.052 eV/Å. The relaxation and the second sampling of k took 296 min of wall time on 16 CPU cores.

Its atoms are Li 1 to 18, C 19 to 42, Na 43 to 60, Cu 61 to 85, Ga 86 to 103 and In 104 to 120. These are the relaxed atoms nearest to the defect, and any others that moved far.

| Atom | From the defect (Å) | Offset x, y, z (Å) | Moved (Å) |
|---|---|---|---|
| Cu85 (the defect's) | 0.00 | 0.00 0.00 0.00 | 0.31 |
| Ga103 | 2.56 | 0.63 −2.32 −0.90 | 0.15 |
| Cu70 | 2.57 | 1.93 1.30 −1.10 | 0.07 |
| Cu80 | 2.57 | −0.04 −0.42 −2.54 | 0.02 |
| Ga93 | 2.57 | 1.77 1.17 1.46 | 0.36 |
| Ga99 | 2.62 | −2.10 0.50 −1.49 | 0.28 |
| Cu79 | 2.69 | 2.56 −0.82 0.21 | 0.09 |
| Cu65 | 2.78 | −0.26 2.00 −1.90 | 0.03 |
| In120 | 2.85 | −1.50 −2.04 1.31 | 0.26 |
| Cu75 | 2.93 | −1.78 −1.89 −1.35 | 0.05 |
| In105 | 2.94 | −1.68 2.37 0.47 | 0.42 |
| Li12 | 2.97 | 1.19 −1.20 2.44 | 0.16 |
| Li11 | 3.29 | −1.84 0.29 2.72 | 0.17 |
| Cu81 | 3.34 | 2.30 −1.00 −2.20 | 0.02 |

E_defect − E_perfect = −1180.7100 − (−1192.7242) = 12.014 eV.

With the second sampling of k the same atoms gave this.

```
   1 F= -.11807764E+04 E0= -.11807414E+04  d E =-.699582E-01
```

There the difference is −1180.7414 − (−1192.6646) = 11.923 eV, which is the one used, as that mesh is denser. The error bar is √(0.091² + 0.001²), which is rounded to 0.09 eV.

Against the pure elements, E_f = 11.923 + (−22.216) − (−10.534) = 0.24 ± 0.09 eV. It becomes 0.24 + (−0.26) − (0.15) = −0.17 eV when In-rich and 0.24 + (−0.34) − (0.15) = −0.25 eV when In-poor.

#### The Cu-on-Ga antisite, on site Ga4

##### Charge 0

VASP printed this energy after each step of the relaxation, in eV, and then these last iterations.

```
   1 F= -.11919701E+04 E0= -.11919243E+04  d E =-.915661E-01
   1 F= -.11920367E+04 E0= -.11919922E+04  d E =-.119204E+04
   2 F= -.11920667E+04 E0= -.11920233E+04  d E =-.119207E+04
   3 F= -.11920721E+04 E0= -.11920292E+04  d E =-.119207E+04
   4 F= -.11920752E+04 E0= -.11920327E+04  d E =-.119208E+04
   5 F= -.11920787E+04 E0= -.11920361E+04  d E =-.119208E+04
   6 F= -.11920817E+04 E0= -.11920389E+04  d E =-.119208E+04
   7 F= -.11920828E+04 E0= -.11920399E+04  d E =-.119208E+04
   8 F= -.11920849E+04 E0= -.11920422E+04  d E =-.119208E+04
   9 F= -.11920791E+04 E0= -.11920370E+04  d E =-.119208E+04
  10 F= -.11920850E+04 E0= -.11920426E+04  d E =-.119208E+04
  11 F= -.11920831E+04 E0= -.11920403E+04  d E =-.119208E+04
  12 F= -.11920864E+04 E0= -.11920438E+04  d E =-.119209E+04
  13 F= -.11920848E+04 E0= -.11920424E+04  d E =-.119208E+04
   1 F= -.11920872E+04 E0= -.11920447E+04  d E =-.850826E-01

       N       E                     dE             d eps       ncg     rms          rms(c)
...
DAV:   3    -0.119208505587E+04    0.48382E-02   -0.14815E-01 11808   0.381E+00    0.138E+00
DAV:   4    -0.119208719816E+04   -0.21423E-02   -0.71528E-02 11464   0.286E+00    0.567E-01
DAV:   5    -0.119208726884E+04   -0.70682E-04   -0.35487E-02 10672   0.223E+00    0.249E-01
DAV:   6    -0.119208700029E+04    0.26855E-03   -0.14917E-02 10648   0.978E-01    0.117E-01
DAV:   7    -0.119208715510E+04   -0.15481E-03   -0.48430E-03  9984   0.381E-01    0.831E-02
DAV:   8    -0.119208720921E+04   -0.54112E-04   -0.22645E-03  8112   0.291E-01
   1 F= -.11920872E+04 E0= -.11920447E+04  d E =-.850826E-01

  free  energy   TOTEN  =     -1192.08720921 eV
  energy  without entropy=    -1192.00212659  energy(sigma->0) =    -1192.04466790
```

It started from PET-MAD's structure, slightly shaken. In 15 steps F fell by 0.12 eV, E0 ended at −1192.0447 eV, and the largest force ended at 0.029 eV/Å. The relaxation and the second sampling of k took 249 min of wall time on 16 CPU cores.

Its atoms are Li 1 to 18, C 19 to 42, Na 43 to 60, Cu 61 to 85, Ga 86 to 102 and In 103 to 120. These are the relaxed atoms nearest to the defect, and any others that moved far.

| Atom | From the defect (Å) | Offset x, y, z (Å) | Moved (Å) |
|---|---|---|---|
| Cu85 (the defect's) | 0.00 | 0.00 0.00 0.00 | 0.21 |
| Cu73 | 2.36 | −0.56 2.19 −0.68 | 0.08 |
| Cu64 | 2.41 | 2.24 −0.72 −0.53 | 0.03 |
| Ga96 | 2.44 | −0.34 −0.25 2.40 | 0.43 |
| Cu77 | 2.44 | −1.82 −1.62 0.12 | 0.02 |
| Ga95 | 2.50 | 0.55 0.48 −2.39 | 0.03 |
| Cu78 | 2.51 | −2.30 0.70 0.71 | 0.10 |
| Cu82 | 2.51 | 0.42 −2.30 0.93 | 0.03 |
| Cu62 | 2.52 | 1.65 1.24 1.45 | 0.10 |
| Ga99 | 2.84 | −2.14 0.51 −1.80 | 0.17 |
| Cu71 | 2.88 | 2.04 1.79 −0.96 | 0.05 |
| Cu84 | 2.95 | −0.62 2.19 1.88 | 0.03 |
| In117 | 2.97 | 0.26 −2.35 −1.80 | 0.08 |
| In104 | 3.73 | 2.69 −1.15 2.31 | 0.05 |

E_defect − E_perfect = −1192.0447 − (−1192.7242) = 0.679 eV.

With the second sampling of k the same atoms gave this.

```
   1 F= -.11920438E+04 E0= -.11920042E+04  d E =-.792576E-01
```

There the difference is −1192.0042 − (−1192.6646) = 0.660 eV, which is the one used, as that mesh is denser. The error bar is √(0.019² + 0.001²), which is rounded to 0.02 eV.

Against the pure elements, E_f = 0.660 + (−11.032) − (−10.534) = 0.16 ± 0.02 eV. It becomes 0.16 + (−0.28) − (0.15) = −0.28 eV when In-rich and 0.16 + (−0.29) − (0.15) = −0.28 eV when In-poor.

#### The C vacancy, on site C8

##### Charge 0

VASP printed this energy after each step of the relaxation, in eV, and then these last iterations.

```
   1 F= -.11792684E+04 E0= -.11792028E+04  d E =-.131175E+00
   1 F= -.11793487E+04 E0= -.11792841E+04  d E =-.117935E+04
   2 F= -.11794107E+04 E0= -.11793480E+04  d E =-.117941E+04
   3 F= -.11794296E+04 E0= -.11793679E+04  d E =-.117943E+04
   4 F= -.11794445E+04 E0= -.11793837E+04  d E =-.117944E+04
   5 F= -.11794508E+04 E0= -.11793898E+04  d E =-.117945E+04
   6 F= -.11794545E+04 E0= -.11793934E+04  d E =-.117945E+04
   7 F= -.11794568E+04 E0= -.11793957E+04  d E =-.117946E+04
   8 F= -.11794361E+04 E0= -.11793761E+04  d E =-.117944E+04
   9 F= -.11794582E+04 E0= -.11793977E+04  d E =-.117946E+04
  10 F= -.11794599E+04 E0= -.11793997E+04  d E =-.117946E+04
  11 F= -.11794508E+04 E0= -.11793913E+04  d E =-.117945E+04
  12 F= -.11794599E+04 E0= -.11793998E+04  d E =-.117946E+04
  13 F= -.11794540E+04 E0= -.11793930E+04  d E =-.117945E+04
   1 F= -.11794540E+04 E0= -.11793928E+04  d E =-.122322E+00

       N       E                     dE             d eps       ncg     rms          rms(c)
DAV:   1    -0.117945538802E+04   -0.11795E+04   -0.73387E-03  8440   0.477E-01    0.291E-01
DAV:   2    -0.117948122287E+04   -0.25835E-01   -0.21283E-01  8736   0.905E-01    0.113E+00
DAV:   3    -0.117945337681E+04    0.27846E-01   -0.79996E-02  8384   0.535E-01    0.119E-01
DAV:   4    -0.117945396730E+04   -0.59049E-03   -0.38866E-03  6216   0.194E-01    0.176E-02
DAV:   5    -0.117945400418E+04   -0.36879E-04   -0.35599E-04  5664   0.550E-02
   1 F= -.11794540E+04 E0= -.11793928E+04  d E =-.122322E+00

  free  energy   TOTEN  =     -1179.45400418 eV
  energy  without entropy=    -1179.33168248  energy(sigma->0) =    -1179.39284333
```

It started from PET-MAD's structure, slightly shaken. In 15 steps F fell by 0.19 eV, E0 ended at −1179.3928 eV, and the largest force ended at 0.060 eV/Å. The relaxation and the second sampling of k took 324 min of wall time on 16 CPU cores.

Its atoms are Li 1 to 18, C 19 to 41, Na 42 to 59, Cu 60 to 83, Ga 84 to 101 and In 102 to 119. These are the relaxed atoms nearest to the defect, and any others that moved far.

| Atom | From the defect (Å) | Offset x, y, z (Å) | Moved (Å) |
|---|---|---|---|
| C37 | 0.62 | −0.43 0.09 0.45 | 0.63 |
| Li16 | 1.65 | 1.07 −1.09 −0.61 | 0.57 |
| Li12 | 1.81 | −0.37 1.06 −1.42 | 0.76 |
| Li18 | 2.21 | −1.94 −0.91 −0.54 | 0.11 |
| Li17 | 2.28 | 0.79 −1.16 1.80 | 0.17 |
| Na49 | 2.60 | 1.29 1.87 1.27 | 0.12 |
| Li4 | 2.79 | −1.74 1.73 1.34 | 0.52 |
| Li15 | 2.95 | −2.08 −0.98 1.85 | 0.37 |
| C41 | 3.58 | 1.91 −2.97 0.58 | 0.07 |
| C29 | 3.59 | 2.85 −2.13 0.50 | 0.06 |
| In113 | 3.64 | −0.61 −2.03 −2.97 | 0.23 |
| Na52 | 3.66 | −0.46 0.56 3.58 | 0.11 |
| C28 | 3.77 | 2.13 0.06 3.11 | 0.12 |
| Li2 | 3.88 | 2.83 2.02 −1.73 | 0.10 |
| C38 | 4.37 | −3.12 0.77 2.96 | 0.32 |

A neighbouring C has moved into the emptied site, so the vacancy is now at that atom's old place, which needn't be an equivalent site. The distances here are measured from there.

E_defect − E_perfect = −1179.3928 − (−1192.7242) = 13.331 eV.

With the second sampling of k the same atoms gave this.

```
   1 F= -.11794444E+04 E0= -.11793909E+04  d E =-.106857E+00
```

There the difference is −1179.3909 − (−1192.6646) = 13.274 eV, which is the one used, as that mesh is denser. The error bar is √(0.058² + 0.012²), which is rounded to 0.06 eV.

Against the pure elements, E_f = 13.274 + (−9.865) = 3.41 ± 0.06 eV. It becomes 3.41 + (0.16) = 3.57 eV when In-rich and 3.41 + (0.16) = 3.57 eV when In-poor.

#### The C interstitial, from void 7

##### Charge 0

VASP printed this energy after each step of the relaxation, in eV, and then these last iterations.

```
   1 F= -.11997140E+04 E0= -.11996632E+04  d E =-.101474E+00
   1 F= -.11998033E+04 E0= -.11997535E+04  d E =-.119980E+04
   2 F= -.11998580E+04 E0= -.11998095E+04  d E =-.119986E+04
   3 F= -.11998728E+04 E0= -.11998251E+04  d E =-.119987E+04
   4 F= -.11998726E+04 E0= -.11998261E+04  d E =-.119987E+04
   5 F= -.11998853E+04 E0= -.11998383E+04  d E =-.119989E+04
   6 F= -.11998874E+04 E0= -.11998394E+04  d E =-.119989E+04
   7 F= -.11998926E+04 E0= -.11998448E+04  d E =-.119989E+04
   8 F= -.11998942E+04 E0= -.11998471E+04  d E =-.119989E+04
   9 F= -.11998968E+04 E0= -.11998496E+04  d E =-.119990E+04
  10 F= -.11998767E+04 E0= -.11998289E+04  d E =-.119988E+04
  11 F= -.11998999E+04 E0= -.11998527E+04  d E =-.119990E+04
  12 F= -.11999010E+04 E0= -.11998539E+04  d E =-.119990E+04
  13 F= -.11999013E+04 E0= -.11998547E+04  d E =-.119990E+04
  14 F= -.11999028E+04 E0= -.11998565E+04  d E =-.119990E+04
  15 F= -.11999010E+04 E0= -.11998548E+04  d E =-.119990E+04
  16 F= -.11999046E+04 E0= -.11998582E+04  d E =-.119990E+04
   1 F= -.11999048E+04 E0= -.11998582E+04  d E =-.933267E-01

       N       E                     dE             d eps       ncg     rms          rms(c)
...
DAV:   5    -0.119990198571E+04   -0.11671E-01   -0.22540E-01 12160   0.341E+00    0.676E-01
DAV:   6    -0.119990524863E+04   -0.32629E-02   -0.90016E-02 10352   0.248E+00    0.478E-01
DAV:   7    -0.119990418774E+04    0.10609E-02   -0.29882E-02 12408   0.122E+00    0.250E-01
DAV:   8    -0.119990467851E+04   -0.49077E-03   -0.87015E-03 10400   0.519E-01    0.159E-01
DAV:   9    -0.119990477524E+04   -0.96732E-04   -0.46984E-03  9640   0.506E-01    0.113E-01
DAV:  10    -0.119990483751E+04   -0.62270E-04   -0.16430E-03  7704   0.245E-01
   1 F= -.11999048E+04 E0= -.11998582E+04  d E =-.933267E-01

  free  energy   TOTEN  =     -1199.90483751 eV
  energy  without entropy=    -1199.81151077  energy(sigma->0) =    -1199.85817414
```

It started from PET-MAD's structure, slightly shaken. In 18 steps F fell by 0.19 eV, E0 ended at −1199.8582 eV, and the largest force ended at 0.048 eV/Å. The relaxation took 450 min of wall time on 16 CPU cores.

Its atoms are Li 1 to 18, C 19 to 43, Na 44 to 61, Cu 62 to 85, Ga 86 to 103 and In 104 to 121. These are the relaxed atoms nearest to the defect, and any others that moved far.

| Atom | From the defect (Å) | Offset x, y, z (Å) | Moved (Å) |
|---|---|---|---|
| C43 (the defect's) | 0.00 | 0.00 0.00 0.00 |  |
| Ga101 | 1.99 | 1.70 −0.84 −0.60 | 0.37 |
| Ga100 | 2.00 | 0.23 0.73 1.84 | 0.20 |
| In119 | 2.37 | −0.46 −2.07 1.06 | 0.29 |
| In116 | 2.40 | −1.47 1.87 −0.32 | 0.50 |
| Na49 | 2.62 | −1.75 −0.94 −1.71 | 0.16 |
| Na53 | 2.96 | 1.58 2.03 −1.47 | 0.07 |
| Ga95 | 3.43 | 3.17 0.50 1.20 | 0.08 |
| Cu77 | 3.61 | −1.60 −0.64 3.17 | 0.09 |
| Ga86 | 3.62 | −3.34 0.61 1.24 | 0.17 |
| Cu84 | 3.80 | −1.86 1.84 2.76 | 0.19 |
| In113 | 3.86 | 0.34 3.67 1.13 | 0.10 |
| Cu78 | 4.00 | 0.71 −1.58 3.61 | 0.12 |
| In118 | 4.03 | 2.74 −2.34 1.80 | 0.07 |

E_defect − E_perfect = −1199.8582 − (−1192.7242) = −7.134 eV.

The error bar lacks the part for the sampling of k, which wasn't measured. The error bar is √(0.000² + 0.002²), which is rounded to 0.01 eV.

Against the pure elements, E_f = −7.134 − (−9.865) = 2.73 ± 0.01 eV. It becomes 2.73 − (0.16) = 2.57 eV when In-rich and 2.73 − (0.16) = 2.57 eV when In-poor.

### All the formation energies

| Defect | In-rich (eV) | In-poor (eV) | Error bar (eV) |
|---|---|---|---|
| Na vacancy | 1.10 | 1.17 | 0.03 |
| Na interstitial | −0.23 | −0.30 | 0.02 |
| Na-on-Li antisite | 0.14 | 0.07 | 0.01 |
| Na-on-In antisite | −0.40 | −0.55 | 0.01 |
| Na-on-Ga antisite | −0.25 | −0.32 | 0.10 |
| Na-on-Cu antisite | 0.09 | 0.02 | 0.02 |
| Li vacancy | 1.07 | 1.07 | 0.04 |
| Li interstitial | −0.45 | −0.45 | 0.02 |
| Li-on-Na antisite | 0.15 | 0.22 | 0.01 |
| Li-on-In antisite | −0.61 | −0.69 | 0.01 |
| Li-on-Ga antisite | −0.52 | −0.52 | 0.11 |
| Li-on-Cu antisite | −0.32 | −0.32 | 0.02 |
| In vacancy | 0.33 | 0.26 | 0.08 |
| In interstitial | 1.67 | 1.75 | 0.01 |
| In-on-Na antisite | 1.40 | 1.55 | 0.02 |
| In-on-Li antisite | 1.27 | 1.35 | 0.03 |
| In-on-Ga antisite | −0.05 | 0.03 | 0.01 |
| In-on-Cu antisite | 0.59 | 0.67 | 0.01 |
| Ga vacancy | 0.17 | 0.16 | 0.07 |
| Ga interstitial | 1.18 | 1.18 | 0.03 |
| Ga-on-Na antisite | 1.61 | 1.69 | 0.03 |
| Ga-on-Li antisite | 1.26 | 1.26 | 0.04 |
| Ga-on-In antisite | 0.02 | −0.05 | 0.01 |
| Ga-on-Cu antisite | 0.36 | 0.37 | 0.01 |
| Cu vacancy | 0.32 | 0.32 | 0.03 |
| Cu interstitial | 0.04 | 0.04 | 0.02 |
| Cu-on-Na antisite | 0.84 | 0.91 | 0.01 |
| Cu-on-Li antisite | 0.49 | 0.49 | 0.01 |
| Cu-on-In antisite | −0.17 | −0.25 | 0.09 |
| Cu-on-Ga antisite | −0.28 | −0.28 | 0.02 |
| C vacancy | 3.57 | 3.57 | 0.06 |
| C interstitial | 2.57 | 2.57 | 0.01 |

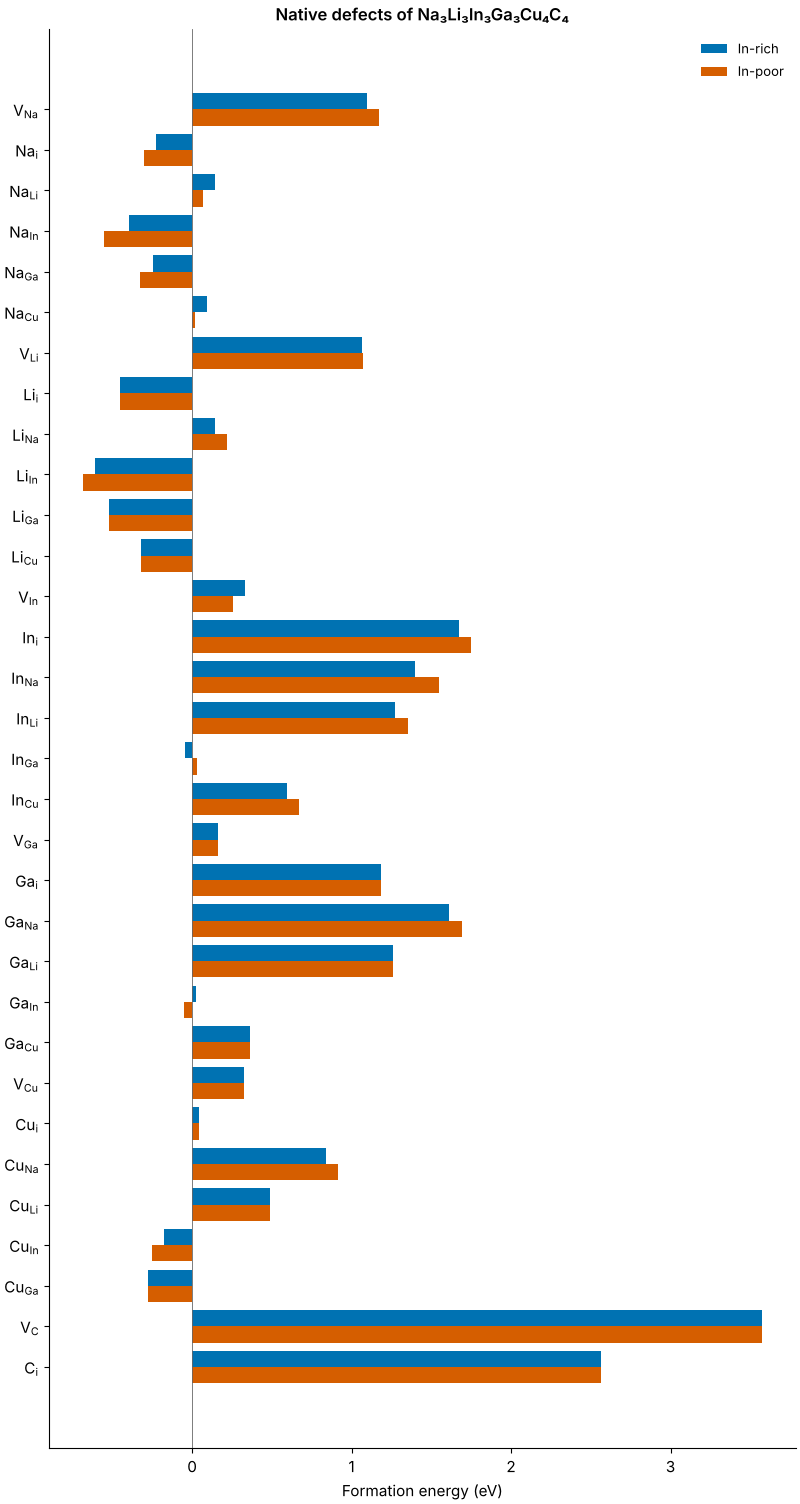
Each defect's formation energy under In-rich and In-poor conditions. V is a vacancy. A subscript i marks an interstitial. A pair of elements is an atom of the first on a site of the second.

### Disorder that keeps the composition

A set of defects that keeps the composition has an energy that depends on no chemical potential. Its members are far apart. In its error bar their changes with k add with their signs.

| Set | Defects | Their E_f against the pure elements (eV) | Sum (eV) | For each defect (eV) |
|---|---|---|---|---|
| In–Ga exchange | In-on-Ga antisite, Ga-on-In antisite | (−0.02) + (0.00) | −0.02 ± 0.01 | −0.01 |
| Ga–Cu exchange | Ga-on-Cu antisite, Cu-on-Ga antisite | (−0.07) + (0.16) | 0.09 ± 0.04 | 0.04 |
| Li–Cu exchange | Li-on-Cu antisite, Cu-on-Li antisite | (−0.64) + (0.81) | 0.17 ± 0.02 | 0.08 |
| Na–Li exchange | Na-on-Li antisite, Li-on-Na antisite | (0.38) + (−0.09) | 0.29 ± 0.01 | 0.14 |
| Cu Frenkel pair | Cu vacancy, Cu interstitial | (0.17) + (0.20) | 0.37 ± 0.04 | 0.18 |
| In–Cu exchange | In-on-Cu antisite, Cu-on-In antisite | (0.18) + (0.24) | 0.42 ± 0.10 | 0.21 |
| Li Frenkel pair | Li vacancy, Li interstitial | (1.23) + (−0.61) | 0.62 ± 0.05 | 0.31 |
| Li–In exchange | Li-on-In antisite, In-on-Li antisite | (−0.51) + (1.18) | 0.67 ± 0.04 | 0.33 |
| Li–Ga exchange | Li-on-Ga antisite, Ga-on-Li antisite | (−0.40) + (1.14) | 0.74 ± 0.15 | 0.37 |
| Na Frenkel pair | Na vacancy, Na interstitial | (1.02) + (−0.15) | 0.87 ± 0.02 | 0.43 |
| Na–Cu exchange | Na-on-Cu antisite, Cu-on-Na antisite | (0.02) + (0.92) | 0.93 ± 0.02 | 0.47 |
| Na–In exchange | Na-on-In antisite, In-on-Na antisite | (−0.06) + (1.06) | 1.00 ± 0.03 | 0.50 |
| Ga Frenkel pair | Ga vacancy, Ga interstitial | (0.45) + (0.90) | 1.35 ± 0.09 | 0.67 |
| Na–Ga exchange | Na-on-Ga antisite, Ga-on-Na antisite | (0.11) + (1.25) | 1.37 ± 0.11 | 0.68 |
| In Frenkel pair | In vacancy, In interstitial | (0.60) + (1.41) | 2.01 ± 0.08 | 1.00 |
| Schottky set | 4 × C vacancy, 4 × Cu vacancy, 3 × Ga vacancy, 3 × In vacancy, 3 × Li vacancy, 3 × Na vacancy | 4 × (3.41) + 4 × (0.17) + 3 × (0.45) + 3 × (0.60) + 3 × (1.23) + 3 × (1.02), with 20 atoms returned to the crystal at −0.032 each | 23.58 ± 0.98 | 1.18 |
| C Frenkel pair | C vacancy, C interstitial | (3.41) + (2.73) | 6.14 ± 0.06 | 3.07 |

### Limits

The supercell has 120 atoms, and no larger one was tried. Each kind was calculated on one site, from one start. Clusters and impurities are left out, so the cheapest defect is only that among defects of single atoms. The crystal has covalent C–C bonds, so a defect of a whole bonded group, which wasn't tried, could be cheaper. In 3 of the states that count the energy had nearly stopped falling, but a force of over 0.1 eV/Å was left. The error bars cover the k-points, and the unfinished relaxation, and leave out the cell's size, the functional and any lower minimum that no start found.
